# Simulated properties of KEr3Te3Br18Cl4, polymorph F1 (part 4 of 5)

The nominal charges in KEr3Te3Br18Cl4 are K +1, Er +3, Te +4, Br -1 and Cl -1. A structure search gave the polymorphs and their orderings their names. “The learned potential” is the interatomic potential of that search. PET-MAD and PET-OMat are open learned potentials, and are named wherever they're used. Our DFT code, like VASP, is a plane-wave DFT code. These logs supplement a report on the compound, whose other calculations supply the inputs that aren't derived here.

## Field gradients at the nuclei of KEr3Te3Br18Cl4, polymorph F1

A nucleus with a spin above 1/2 isn't spherical, so its energy depends on its direction in the gradient of the electric field at its site. That gradient is a traceless tensor, zero at a cubic site, and comes mostly from the atom's own p and d electrons close to the nucleus. It is therefore a sensitive mark of how a site is bonded. Its principal values are ordered so that |Vxx| ≤ |Vyy| ≤ |Vzz|, and it is described by Vzz and the asymmetry η = |Vxx − Vyy|/|Vzz|. The sign of Vzz means little where η is near 1.

VASP finds the tensor from the all-electron density that the PAW method rebuilds inside each atom. The structures are held as they were relaxed in r²SCAN+rVV10, and the dispersion term, which hardly touches the density, is left out here. Each run is made in r²SCAN and again in LAK, a meta-GGA of another design, and the difference is the error bar. Each functional has its own zero of total energy, so the two energies can't be compared. The bar shows how far a value hangs on the functional, and leaves out the error of the structure, vibrations and spin–orbit coupling. Like atoms' values are averaged. A gradient under 0.005×10²¹ V/m² is within the numerical noise, and gets no η or coupling.

The coupling C_Q = eQVzz/h sets the levels of H = h C_Q [3Iz² − I(I + 1) + η(Ix² − Iy²)]/(4I(2I − 1)), whose transitions in no magnetic field are the lines of quadrupole resonance. Nuclear constants, which are inputs: ³⁵Cl, spin 3/2, Q = -81.7 mb; ³⁹K, spin 3/2, Q = 60.3 mb; ⁷⁹Br, spin 3/2, Q = 308.7 mb. The usual NMR nuclei of Te have no quadrupole moment, so their gradients split no NMR line.

Orderings of polymorph F1: F1-117, P1, 58 atoms, standing for orderings with 59% of the polymorph's weight at 300 K; F1-1, P1, 58 atoms, standing for orderings with 34% of the polymorph's weight at 300 K. Within 0.1 Å F1-1 has the symmetry Cc, so small splittings between sites which that makes alike may be left over from the relaxation. The 4f shell of Er is frozen in the core, without spin.

For reference, TeBr4, ErBr3, KEr2Cl7 and K2ErBr5 are relaxed in the same way and put through the same calculation. They made up the lowest mixture of competing phases at 0 K in the learned potential of the structure search. DFT may favour another mixture, so a sample that split could hold other phases, with other spectra.

Values at Er are in VASP's tables but aren't used, since they hang on shells that this calculation treats poorly.

### KEr3Te3Br18Cl4, polymorph F1, ordering F1-117

Within 0.02 Å its space group is P1, and its cell of 58 atoms has these vectors in Å, which fix x, y and z: a₁ = (6.8455, 0.0002, 0.0001); a₂ = (3.3731, 16.7080, 0.0004); a₃ = (3.4109, 0.0246, 17.1548). Each atom's number in VASP's tables for this cell (a supercell has its own), its site and its fractional coordinates are:

```
  1 Cl1   0.14343 0.46397 0.45235
  2 Cl2   0.85026 0.04041 0.94501
  3 Cl3   0.43784 0.97983 0.87640
  4 Cl4   0.67413 0.52589 0.37651
  5 Cl5   0.67701 0.57876 0.56473
  6 Cl6   0.17334 0.65229 0.50261
  7 Cl7   0.15484 0.61605 0.30009
  8 Cl8   0.22909 0.48994 0.64928
  9 K1    0.24925 0.51992 0.14712
 10 K2    0.01980 0.98988 0.64013
 11 Br1   0.49354 0.92813 0.07455
 12 Br2   0.07227 0.84597 0.00576
 13 Br3   0.13978 0.11468 0.76766
 14 Br4   0.80815 0.77189 0.18804
 15 Br5   0.83741 0.72373 0.68526
 16 Br6   0.49109 0.39358 0.27324
 17 Br7   0.02516 0.88297 0.79228
 18 Br8   0.31273 0.10010 0.23912
 19 Br9   0.67055 0.40971 0.73958
 20 Br10  0.92522 0.01705 0.15330
 21 Br11  0.35538 0.78174 0.61367
 22 Br12  0.37490 0.71527 0.12098
 23 Br13  0.70818 0.24729 0.89925
 24 Br14  0.19239 0.25844 0.40152
 25 Br15  0.74687 0.95221 0.34233
 26 Br16  0.26971 0.03374 0.47168
 27 Br17  0.54874 0.46656 0.97863
 28 Br18  0.93631 0.54994 0.84284
 29 Br19  0.73684 0.55190 0.16953
 30 Br20  0.53667 0.94900 0.66785
 31 Br21  0.74895 0.18148 0.31731
 32 Br22  0.18730 0.32664 0.81569
 33 Br23  0.72500 0.07707 0.51281
 34 Br24  0.05223 0.42442 0.01366
 35 Br25  0.10494 0.63678 0.00168
 36 Br26  0.98744 0.86271 0.50429
 37 Br27  0.64919 0.74009 0.40549
 38 Br28  0.62989 0.76246 0.90504
 39 Br29  0.66577 0.24165 0.10954
 40 Br30  0.15829 0.27297 0.60822
 41 Br31  0.65500 0.19260 0.68996
 42 Br32  0.08176 0.31849 0.19450
 43 Br33  0.35933 0.65880 0.78593
 44 Br34  0.26640 0.83810 0.29130
 45 Br35  0.22367 0.15238 0.01823
 46 Br36  0.63361 0.35798 0.51786
 47 Te1   0.40636 0.25455 0.26660
 48 Te2   0.91624 0.25416 0.76412
 49 Te3   0.51252 0.71121 0.24602
 50 Te4   0.47952 0.78598 0.74032
 51 Te5   0.62816 0.94637 0.48808
 52 Te6   0.82340 0.55409 0.98912
 53 Er1   0.99840 0.16698 0.16680
 54 Er2   0.42027 0.34570 0.66587
 55 Er3   0.91619 0.60434 0.43050
 56 Er4   0.75374 0.89931 0.92979
 57 Er5   0.16994 0.99513 0.00533
 58 Er6   0.42103 0.51558 0.50718
```

| Site | Atoms in the cell | Neighbours (within 1.2 times either atom's nearest, as they are or scaled by covalent radii, with no atom but hydrogen between; a cation among anions lists only those) |
| --- | --- | --- |
| Cl1 | 1 | 2 Er at 2.60–2.64 Å |
| Cl2 | 1 | 2 Er at 2.58–2.65 Å |
| Cl3 | 1 | 2 Er at 2.60–2.63 Å; 1 Br at 3.62 Å |
| Cl4 | 1 | 2 Er at 2.61–2.65 Å; 1 Br at 3.58 Å |
| Cl5 | 1 | 2 Er at 2.60–2.66 Å |
| Cl6 | 1 | 2 Er at 2.60–2.62 Å |
| Cl7 | 1 | 1 Er at 2.56 Å; 1 K at 3.09 Å |
| Cl8 | 1 | 2 Er at 2.58–2.64 Å |
| K1 | 1 | 1 Cl at 3.09 Å; 8 Br at 3.29–3.84 Å |
| K2 | 1 | 7 Br at 3.17–3.59 Å |
| Br1 | 1 | 2 Er at 2.76–2.80 Å |
| Br2 | 1 | 2 Er at 2.75 Å |
| Br3 | 1 | 1 Te at 2.57 Å; 1 K at 3.46 Å |
| Br4 | 1 | 1 Te at 2.48 Å |
| Br5 | 1 | 1 Te at 2.49 Å |
| Br6 | 1 | 1 Te at 2.56 Å; 1 K at 3.45 Å |
| Br7 | 1 | 1 Er at 2.72 Å; 1 K at 3.17 Å; 1 Te at 3.20 Å |
| Br8 | 1 | 1 Er at 2.74 Å; 1 Te at 2.91 Å |
| Br9 | 1 | 1 Er at 2.74 Å; 1 Te at 2.91 Å |
| Br10 | 1 | 2 Er at 2.73–2.79 Å |
| Br11 | 1 | 1 Te at 2.53 Å; 1 Br at 3.56 Å |
| Br12 | 1 | 1 Te at 2.54 Å; 1 Br at 3.54 Å; 1 K at 3.59 Å |
| Br13 | 1 | 1 Te at 2.52 Å |
| Br14 | 1 | 1 Te at 2.52 Å |
| Br15 | 1 | 1 Te at 2.52 Å |
| Br16 | 1 | 1 Te at 2.67 Å; 1 K at 3.24 Å |
| Br17 | 1 | 1 Te at 2.66 Å; 1 K at 3.29 Å |
| Br18 | 1 | 1 Te at 2.52 Å |
| Br19 | 1 | 2 Te at 3.06–3.10 Å; 2 K at 3.39–3.58 Å; 2 Br at 3.54–3.62 Å; 1 Cl at 3.58 Å |
| Br20 | 1 | 2 Te at 3.07–3.08 Å; 2 K at 3.45–3.59 Å; 2 Br at 3.56–3.61 Å; 1 Cl at 3.62 Å |
| Br21 | 1 | 1 Te at 2.72 Å; 1 Er at 2.84 Å |
| Br22 | 1 | 1 Te at 2.73 Å; 1 Er at 2.83 Å |
| Br23 | 1 | 1 Te at 2.52 Å; 1 K at 3.40 Å; 1 Br at 3.61 Å |
| Br24 | 1 | 1 Te at 2.52 Å; 1 K at 3.51 Å; 1 Br at 3.62 Å |
| Br25 | 1 | 1 Te at 2.65 Å; 1 K at 3.35 Å |
| Br26 | 1 | 1 Te at 2.65 Å; 1 K at 3.35 Å |
| Br27 | 1 | 1 Er at 2.73 Å; 1 Te at 3.19 Å |
| Br28 | 1 | 1 Er at 2.71 Å; 1 Te at 3.23 Å |
| Br29 | 1 | 1 Er at 2.73 Å; 1 Te at 2.96 Å |
| Br30 | 1 | 1 Er at 2.73 Å; 1 Te at 2.94 Å |
| Br31 | 1 | 1 Te at 2.78 Å; 1 Er at 2.84 Å |
| Br32 | 1 | 1 Te at 2.78 Å; 1 Er at 2.83 Å; 1 K at 3.84 Å |
| Br33 | 1 | 1 Te at 2.51 Å |
| Br34 | 1 | 1 Te at 2.51 Å |
| Br35 | 1 | 2 Er at 2.74–2.80 Å |
| Br36 | 1 | 2 Er at 2.74–2.81 Å |
| Te1 | 1 | 6 Br at 2.52–2.96 Å |
| Te2 | 1 | 6 Br at 2.52–2.94 Å |
| Te3 | 1 | 3 Br at 2.48–2.54 Å; 2 Br at 3.06–3.19 Å |
| Te4 | 1 | 3 Br at 2.49–2.53 Å; 3 Br at 3.07–3.23 Å |
| Te5 | 1 | 4 Br at 2.52–2.67 Å; 1 Br at 3.08 Å |
| Te6 | 1 | 4 Br at 2.52–2.66 Å; 1 Br at 3.10 Å |
| Er1 | 1 | 6 Br at 2.73–2.84 Å |
| Er2 | 1 | 1 Cl at 2.58 Å; 5 Br at 2.73–2.84 Å |
| Er3 | 1 | 5 Cl at 2.56–2.66 Å; 1 Br at 2.73 Å |
| Er4 | 1 | 2 Cl at 2.63–2.65 Å; 4 Br at 2.71–2.80 Å |
| Er5 | 1 | 2 Cl at 2.58–2.60 Å; 4 Br at 2.75–2.80 Å |
| Er6 | 1 | 5 Cl at 2.60–2.64 Å; 1 Br at 2.81 Å |

The main run is in r²SCAN, on a 4×2×2 mesh of k-points. Its settings, its last cycles and its gradients are:

```
ENCUT = 600
LASPH = True
EDIFF = 1.1599999999999999e-05
ISMEAR = 0
SIGMA = 0.03
METAGGA = R2SCAN
LEFG = True

       N       E                     dE             d eps       ncg     rms          rms(c)
DAV:  16    -0.973858710826E+03    0.22881E-04   -0.10787E-05  4296   0.265E-02    0.223E-01
DAV:  17    -0.973858694771E+03    0.16055E-04   -0.43863E-04  9856   0.426E-02    0.599E-02
DAV:  18    -0.973858693722E+03    0.10485E-05   -0.39705E-05  5376   0.387E-02
   1 F= -.97385869E+03 E0= -.97385869E+03  d E =-.375267E-27

Electric field gradients (V/A^2)
---------------------------------------------------------------------
 ion       V_xx      V_yy      V_zz      V_xy      V_xz      V_yz
---------------------------------------------------------------------
   1      25.265     9.355   -34.621    -8.100    24.313    -5.833
   2      23.232    10.830   -34.062    10.437    25.717     2.155
   3      16.972   -27.816    10.844   -30.285   -13.301    -2.788
   4      20.952   -30.060     9.108    27.289   -12.868     2.587
   5      20.416   -30.189     9.772    27.721    -8.080    -2.937
   6      19.315     7.717   -27.031   -16.253    23.800     5.665
   7      17.224   -25.973     8.749    34.205   -34.421    -1.869
   8     -30.568    16.382    14.186   -18.151   -26.344   -16.532
   9       1.758     8.804   -10.562     5.089    -0.608    -5.129
  10       2.801     9.238   -12.039    -5.010    -1.062     6.721
  11      28.667   -71.621    42.954   -66.555    -7.539     5.135
  12      31.082    37.164   -68.246    28.457    54.417   -23.511
  13    -112.215   391.800  -279.585  -300.271    28.889    17.937
  14     355.082  -172.492  -182.590   332.228  -337.371  -161.453
  15     349.192  -156.035  -193.157  -338.344  -308.139   148.874
  16    -110.227   392.503  -282.276   302.240    36.192    -3.488
  17      51.505   -62.411    10.906  -101.815   -87.344     9.048
  18      -0.471   138.041  -137.569    82.907    77.778    23.569
  19      -1.120   141.002  -139.883   -83.157    73.913   -19.829
  20     -62.706    32.794    29.912    51.983   -67.247    25.138
  21     -54.813  -332.321   387.133     2.691   424.875    17.339
  22     -28.892  -329.060   357.952     7.580   429.980   -20.726
  23    -132.369  -310.082   442.451    21.248  -299.563   -15.599
  24    -133.326  -312.028   445.354   -16.433  -304.955     3.583
  25    -295.454  -304.387   599.841    35.190  -115.026   -22.021
  26     205.102   -37.996  -167.106  -271.791    49.014   -34.087
  27     211.608   -39.199  -172.409   277.463    24.923    23.674
  28    -301.625  -303.587   605.212   -35.348   -87.909     7.102
  29    -131.699    13.283   118.416   -37.465   -10.228   100.598
  30    -138.385    20.288   118.097    30.973    -2.169   -93.316
  31     187.676  -138.503   -49.172  -236.020    94.925   -65.415
  32     184.604  -134.803   -49.801   234.134    97.352    59.491
  33    -143.967   442.211  -298.244   406.766    86.911   143.630
  34    -136.288   428.401  -292.113  -418.611    91.021  -145.001
  35     203.920     1.471  -205.390   283.379    69.461    15.091
  36     201.946    13.031  -214.977  -284.273    82.627   -22.239
  37     -43.841     2.178    41.663   -43.933   121.350    52.060
  38     -54.262     5.494    48.768    45.165   112.618   -43.006
  39       1.368  -134.560   133.192   -62.996   -64.510   -11.279
  40      -1.025  -131.918   132.942    67.138   -64.654     1.636
  41     122.348   -11.902  -110.446    83.358   207.008    68.927
  42     122.068    -7.774  -114.295   -87.410   200.130   -63.233
  43    -116.459   344.610  -228.151   344.371  -143.693  -248.679
  44    -107.714   339.600  -231.887  -345.665  -153.414   245.345
  45     -73.931    42.294    31.638    54.610   -46.119    24.168
  46     -71.138    40.879    30.260   -54.524   -45.048   -20.172
  47      86.335   -25.184   -61.150   -41.642    39.359   -68.130
  48      83.816   -25.374   -58.442    39.768    41.443    65.785
  49     123.901  -123.598    -0.303    26.993     8.154   161.816
  50     113.021  -114.532     1.511   -29.620     6.334  -157.447
  51     -32.387     5.901    26.485   -16.318    73.068   107.874
  52     -29.640   -10.503    40.143    16.733    69.735  -110.272
  53     -13.493     5.037     8.456    33.029   -35.244     8.208
  54      -4.290    -4.743     9.033   -30.405   -33.782    -2.068
  55     -36.939    33.903     3.036    26.175    23.335    35.177
  56     -29.555     0.033    29.521   -24.719     2.184   -28.934
  57     -47.727    32.117    15.610    20.901    -0.603    12.094
  58     -58.163    34.620    23.543   -21.113     2.858    -9.319
```

For an error bar it is repeated in LAK, on a 4×2×2 mesh of k-points. Its settings, its last cycles and its gradients are:

```
ENCUT = 600
LASPH = True
EDIFF = 1.1599999999999999e-05
ISMEAR = 0
SIGMA = 0.03
METAGGA = LAK
LEFG = True

       N       E                     dE             d eps       ncg     rms          rms(c)
DAV:   9     0.106687131812E+04    0.24609E-04   -0.12602E-05  5232   0.272E-02    0.194E-02
DAV:  10     0.106687134728E+04    0.29155E-04   -0.15935E-05  5200   0.322E-02    0.120E-02
DAV:  11     0.106687134656E+04   -0.71587E-06   -0.15276E-05  5184   0.335E-02
   1 F= 0.10668713E+04 E0= 0.10668713E+04  d E =-.946553E-17

Electric field gradients (V/A^2)
---------------------------------------------------------------------
 ion       V_xx      V_yy      V_zz      V_xy      V_xz      V_yz
---------------------------------------------------------------------
   1      25.387     7.153   -32.541    -7.421    22.944    -6.071
   2      23.684     8.658   -32.341     9.723    24.471     2.654
   3      17.493   -26.299     8.806   -28.263   -13.889    -2.148
   4      21.880   -28.740     6.860    25.071   -13.751     2.302
   5      20.385   -28.463     8.078    26.559    -7.842    -3.225
   6      19.687     5.231   -24.918   -16.813    22.215     4.292
   7      14.769   -23.857     9.088    30.334   -30.855    -0.176
   8     -29.520    16.409    13.111   -16.484   -25.174   -16.219
   9       1.848     8.376   -10.223     5.064    -0.226    -5.034
  10       3.007     8.831   -11.838    -4.893    -0.623     6.782
  11      27.630   -68.293    40.663   -65.064    -7.527     5.346
  12      32.822    32.424   -65.246    30.367    52.713   -21.233
  13    -110.612   387.275  -276.663  -297.268    28.458    19.567
  14     351.036  -170.254  -180.781   328.883  -333.792  -159.507
  15     345.608  -154.247  -191.361  -335.725  -305.828   147.886
  16    -108.578   388.129  -279.551   298.755    35.790    -5.156
  17      45.476   -58.195    12.719   -92.645   -80.468     5.790
  18       0.442   129.598  -130.040    78.363    74.944    20.615
  19       0.019   132.126  -132.145   -78.748    70.909   -17.764
  20     -60.976    33.818    27.159    49.364   -64.583    24.606
  21     -55.778  -329.887   385.665     3.060   422.230    15.168
  22     -30.210  -327.559   357.770     7.533   426.658   -18.520
  23    -130.045  -307.924   437.969    20.788  -298.339   -14.581
  24    -131.063  -309.317   440.380   -16.040  -303.627     2.310
  25    -290.223  -304.259   594.482    34.262  -114.672   -23.389
  26     197.400   -34.291  -163.109  -269.517    49.531   -30.908
  27     203.880   -36.081  -167.799   275.544    25.670    20.742
  28    -297.017  -304.174   601.191   -34.173   -88.419     9.158
  29    -116.459    11.528   104.930   -33.210    -6.764    95.847
  30    -123.304    18.001   105.303    26.975     1.309   -88.580
  31     186.841  -134.989   -51.851  -233.065    94.089   -62.997
  32     183.227  -131.098   -52.129   231.297    96.379    56.305
  33    -141.266   437.268  -296.002   402.873    86.665   144.473
  34    -133.567   424.046  -290.480  -414.613    90.863  -145.301
  35     204.247    -3.597  -200.650   278.819    66.643    15.736
  36     201.777     8.377  -210.154  -280.041    80.089   -22.754
  37     -35.187     4.142    31.046   -45.506   110.250    46.550
  38     -46.954     8.917    38.037    45.994   103.031   -39.168
  39       4.194  -125.223   121.030   -60.413   -58.651   -12.435
  40       1.304  -121.754   120.450    64.358   -59.091     3.840
  41     120.075   -14.234  -105.842    81.282   202.420    65.192
  42     119.972   -10.086  -109.886   -85.416   195.698   -59.279
  43    -116.494   342.395  -225.901   341.060  -141.409  -245.388
  44    -107.944   337.505  -229.561  -341.723  -150.582   242.291
  45     -72.600    40.726    31.874    52.852   -43.139    24.909
  46     -70.198    39.830    30.368   -52.626   -42.179   -20.264
  47      82.383   -22.408   -59.976   -45.165    45.091   -63.745
  48      80.552   -22.723   -57.829    43.302    47.180    62.042
  49     118.988  -121.754     2.766    26.344     9.418   155.690
  50     108.222  -112.799     4.577   -27.693     7.448  -149.961
  51     -31.661     9.902    21.759    -9.286    69.580   104.231
  52     -29.435    -6.132    35.568    10.004    66.394  -106.350
  53     -13.777     4.432     9.345    38.303   -41.550     8.705
  54      -3.998    -4.626     8.624   -36.827   -39.588    -1.949
  55     -44.821    39.184     5.637    32.170    26.297    41.978
  56     -36.296     3.595    32.701   -28.355     3.945   -34.751
  57     -55.010    35.036    19.974    22.560     0.405    13.288
  58     -67.356    38.291    29.064   -22.860     4.443    -9.789
```

At Br24, atom 34 of the table, the tensor's principal values are -318.45, -362.50 and 680.96 V/Å². As 1 V/Å² is 10²⁰ V/m², Vzz = 68.096×10²¹ V/m², and η = |-31.845 − (-36.250)|/68.096 = 0.06. Its coupling is C_Q = eQVzz/h = 0.02418 × (308.7) × (68.096) = 508.288 MHz.

| Site | Atoms | Vzz (10²¹ V/m²) | η |
| --- | --- | --- | --- |
| Cl1 | 1 | -4.340 ± 0.264 | 0.71 ± 0.06 |
| Cl2 | 1 | -4.397 ± 0.243 | 0.70 ± 0.06 |
| Cl3 | 1 | -4.442 ± 0.293 | 0.65 ± 0.10 |
| Cl4 | 1 | -4.302 ± 0.276 | 0.72 ± 0.11 |
| Cl5 | 1 | -4.243 ± 0.230 | 0.67 ± 0.06 |
| Cl6 | 1 | -4.001 ± 0.316 | 0.78 ± 0.15 |
| Cl7 | 1 | +5.701 ± 0.666 | 0.74 ± 0.06 |
| Cl8 | 1 | -5.098 ± 0.240 | 0.28 ± 0.03 |
| K1 | 1 | +1.249 ± 0.042 | 0.90 ± 0.02 |
| K2 | 1 | -1.399 ± 0.009 | 0.94 ± 0.05 |
| Br1 | 1 | -10.482 ± 0.364 | 0.25 ± 0.02 |
| Br2 | 1 | -10.028 ± 0.416 | 0.34 ± 0.09 |
| Br3 | 1 | +53.182 ± 0.571 | 0.14 ± <0.01 |
| Br4 | 1 | +67.805 ± 0.729 | 0.02 ± <0.01 |
| Br5 | 1 | +65.661 ± 0.545 | 0.02 ± <0.01 |
| Br6 | 1 | +53.443 ± 0.601 | 0.14 ± <0.01 |
| Br7 | 1 | +15.655 ± 1.461 | 0.70 ± 0.04 |
| Br8 | 1 | +18.639 ± 1.096 | 0.86 ± 0.02 |
| Br9 | 1 | +18.701 ± 1.091 | 0.85 ± 0.01 |
| Br10 | 1 | -11.987 ± 0.440 | 0.09 ± 0.03 |
| Br11 | 1 | +64.533 ± 0.373 | 0.04 ± <0.01 |
| Br12 | 1 | +63.619 ± 0.359 | 0.07 ± <0.01 |
| Br13 | 1 | +57.077 ± 0.437 | 0.10 ± <0.01 |
| Br14 | 1 | +57.650 ± 0.483 | 0.10 ± <0.01 |
| Br15 | 1 | +61.513 ± 0.520 | 0.10 ± <0.01 |
| Br16 | 1 | +38.770 ± 0.653 | 0.11 ± 0.01 |
| Br17 | 1 | +39.271 ± 0.633 | 0.12 ± 0.01 |
| Br18 | 1 | +61.377 ± 0.379 | 0.11 ± <0.01 |
| Br19 | 1 | +18.191 ± 1.512 | 0.56 ± 0.05 |
| Br20 | 1 | +17.558 ± 1.456 | 0.65 ± 0.04 |
| Br21 | 1 | +34.475 ± 0.335 | 0.53 ± 0.02 |
| Br22 | 1 | +34.146 ± 0.384 | 0.52 ± 0.01 |
| Br23 | 1 | +67.917 ± 0.604 | 0.05 ± <0.01 |
| Br24 | 1 | +68.096 ± 0.581 | 0.06 ± <0.01 |
| Br25 | 1 | +41.058 ± 0.598 | 0.14 ± 0.01 |
| Br26 | 1 | +41.720 ± 0.593 | 0.16 ± 0.01 |
| Br27 | 1 | -15.721 ± 1.222 | 0.66 ± 0.08 |
| Br28 | 1 | -15.068 ± 1.058 | 0.63 ± 0.09 |
| Br29 | 1 | -16.341 ± 1.016 | 0.96 ± 0.06 |
| Br30 | 1 | -16.279 ± 1.074 | 0.98 ± 0.05 |
| Br31 | 1 | +28.226 ± 0.661 | 0.65 ± 0.01 |
| Br32 | 1 | +27.678 ± 0.649 | 0.66 ± 0.01 |
| Br33 | 1 | +62.507 ± 0.621 | 0.05 ± <0.01 |
| Br34 | 1 | +62.504 ± 0.669 | 0.08 ± <0.01 |
| Br35 | 1 | -11.399 ± 0.349 | 0.15 ± 0.02 |
| Br36 | 1 | -11.057 ± 0.340 | 0.14 ± <0.01 |
| Te1 | 1 | +12.112 ± 0.229 | 0.88 ± 0.13 |
| Te2 | 1 | +11.888 ± 0.292 | 0.85 ± 0.12 |
| Te3 | 1 | -23.598 ± 0.801 | 0.20 ± 0.01 |
| Te4 | 1 | -22.558 ± 0.935 | 0.20 ± <0.01 |
| Te5 | 1 | +13.671 ± 0.358 | 0.94 ± 0.08 |
| Te6 | 1 | +14.039 ± 0.426 | 0.88 ± 0.08 |

| Site | Nucleus | C_Q (MHz) | Lines with no applied or hyperfine field (MHz) |
| --- | --- | --- | --- |
| Cl1 | ³⁵Cl | +8.57 ± 0.52 | 4.64 |
| Cl2 | ³⁵Cl | +8.69 ± 0.48 | 4.68 |
| Cl3 | ³⁵Cl | +8.78 ± 0.58 | 4.69 |
| Cl4 | ³⁵Cl | +8.50 ± 0.55 | 4.60 |
| Cl5 | ³⁵Cl | +8.38 ± 0.46 | 4.50 |
| Cl6 | ³⁵Cl | +7.90 ± 0.62 | 4.33 |
| Cl7 | ³⁵Cl | -11.26 ± 1.32 | 6.12 |
| Cl8 | ³⁵Cl | +10.07 ± 0.47 | 5.10 |
| K1 | ³⁹K | +1.82 ± 0.06 | 1.03 |
| K2 | ³⁹K | -2.04 ± 0.01 | 1.16 |
| Br1 | ⁷⁹Br | -78.2 ± 2.7 | 39.5 |
| Br2 | ⁷⁹Br | -74.9 ± 3.1 | 38.1 |
| Br3 | ⁷⁹Br | +397.0 ± 4.3 | 199.1 |
| Br4 | ⁷⁹Br | +506.1 ± 5.4 | 253.1 |
| Br5 | ⁷⁹Br | +490.1 ± 4.1 | 245.1 |
| Br6 | ⁷⁹Br | +398.9 ± 4.5 | 200.1 |
| Br7 | ⁷⁹Br | +116.9 ± 10.9 | 63.1 |
| Br8 | ⁷⁹Br | +139.1 ± 8.2 | 77.7 |
| Br9 | ⁷⁹Br | +139.6 ± 8.1 | 77.7 |
| Br10 | ⁷⁹Br | -89.5 ± 3.3 | 44.8 |
| Br11 | ⁷⁹Br | +481.7 ± 2.8 | 240.9 |
| Br12 | ⁷⁹Br | +474.9 ± 2.7 | 237.6 |
| Br13 | ⁷⁹Br | +426.0 ± 3.3 | 213.4 |
| Br14 | ⁷⁹Br | +430.3 ± 3.6 | 215.5 |
| Br15 | ⁷⁹Br | +459.2 ± 3.9 | 230.0 |
| Br16 | ⁷⁹Br | +289.4 ± 4.9 | 145.0 |
| Br17 | ⁷⁹Br | +293.1 ± 4.7 | 146.9 |
| Br18 | ⁷⁹Br | +458.1 ± 2.8 | 229.6 |
| Br19 | ⁷⁹Br | +135.8 ± 11.3 | 71.3 |
| Br20 | ⁷⁹Br | +131.1 ± 10.9 | 70.1 |
| Br21 | ⁷⁹Br | +257.3 ± 2.5 | 134.5 |
| Br22 | ⁷⁹Br | +254.9 ± 2.9 | 133.0 |
| Br23 | ⁷⁹Br | +507.0 ± 4.5 | 253.6 |
| Br24 | ⁷⁹Br | +508.3 ± 4.3 | 254.3 |
| Br25 | ⁷⁹Br | +306.5 ± 4.5 | 153.7 |
| Br26 | ⁷⁹Br | +311.4 ± 4.4 | 156.4 |
| Br27 | ⁷⁹Br | -117.3 ± 9.1 | 62.7 |
| Br28 | ⁷⁹Br | -112.5 ± 7.9 | 59.8 |
| Br29 | ⁷⁹Br | -122.0 ± 7.6 | 69.7 |
| Br30 | ⁷⁹Br | -121.5 ± 8.0 | 69.8 |
| Br31 | ⁷⁹Br | +210.7 ± 4.9 | 112.5 |
| Br32 | ⁷⁹Br | +206.6 ± 4.8 | 110.5 |
| Br33 | ⁷⁹Br | +466.6 ± 4.6 | 233.4 |
| Br34 | ⁷⁹Br | +466.6 ± 5.0 | 233.5 |
| Br35 | ⁷⁹Br | -85.1 ± 2.6 | 42.7 |
| Br36 | ⁷⁹Br | -82.5 ± 2.5 | 41.4 |

### KEr3Te3Br18Cl4, polymorph F1, ordering F1-1

Within 0.02 Å its space group is P1, and its cell of 58 atoms has these vectors in Å, which fix x, y and z: a₁ = (6.8236, 0.0062, -0.0054); a₂ = (3.4072, 16.5666, -0.0147); a₃ = (3.2533, 0.0029, 17.2657). Each atom's number in VASP's tables for this cell (a supercell has its own), its site and its fractional coordinates are:

```
  1 Cl1   0.39767 0.46506 0.55145
  2 Cl2   0.11095 0.03951 0.05102
  3 Cl3   0.57666 0.92635 0.93472
  4 Cl4   0.58136 0.97598 0.12318
  5 Cl5   0.80557 0.52852 0.62311
  6 Cl6   0.75059 0.57808 0.43473
  7 Cl7   0.18004 0.65327 0.49546
  8 Cl8   0.08059 0.85126 0.99552
  9 K1    0.22615 0.51814 0.85811
 10 K2    0.99265 0.98603 0.35866
 11 Br1   0.75190 0.11015 0.22819
 12 Br2   0.41006 0.78223 0.81325
 13 Br3   0.44030 0.72273 0.31316
 14 Br4   0.10526 0.39362 0.72835
 15 Br5   0.09428 0.88114 0.20360
 16 Br6   0.57439 0.09651 0.76223
 17 Br7   0.91947 0.40792 0.26196
 18 Br8   0.22327 0.62369 0.70375
 19 Br9   0.04613 0.01099 0.84635
 20 Br10  0.30634 0.49354 0.34631
 21 Br11  0.87355 0.78023 0.38264
 22 Br12  0.90054 0.72385 0.88297
 23 Br13  0.04133 0.24806 0.10028
 24 Br14  0.53381 0.25661 0.60014
 25 Br15  0.30594 0.95400 0.65670
 26 Br16  0.70276 0.03368 0.52684
 27 Br17  0.98557 0.47223 0.02654
 28 Br18  0.50665 0.54993 0.15647
 29 Br19  0.70826 0.55792 0.83160
 30 Br20  0.51503 0.94675 0.33196
 31 Br21  0.05424 0.17965 0.68417
 32 Br22  0.48215 0.32300 0.18382
 33 Br23  0.20279 0.07744 0.48524
 34 Br24  0.52969 0.42683 0.98479
 35 Br25  0.25842 0.64268 0.99707
 36 Br26  0.14925 0.86202 0.49732
 37 Br27  0.62023 0.74477 0.59135
 38 Br28  0.61238 0.75954 0.09128
 39 Br29  0.08674 0.23869 0.89058
 40 Br30  0.57445 0.26589 0.39039
 41 Br31  0.15604 0.18795 0.30763
 42 Br32  0.59063 0.31660 0.80714
 43 Br33  0.97896 0.65551 0.21294
 44 Br34  0.88222 0.84884 0.71341
 45 Br35  0.61968 0.14854 0.98165
 46 Br36  0.01627 0.35628 0.48114
 47 Te1   0.32735 0.25283 0.73439
 48 Te2   0.83007 0.25142 0.23433
 49 Te3   0.76843 0.71960 0.75817
 50 Te4   0.73648 0.78488 0.25799
 51 Te5   0.42864 0.94579 0.51245
 52 Te6   0.62152 0.55888 0.01229
 53 Er1   0.82565 0.16326 0.83407
 54 Er2   0.23808 0.34142 0.33376
 55 Er3   0.48951 0.60798 0.56610
 56 Er4   0.34521 0.89651 0.06595
 57 Er5   0.83187 0.98978 0.99480
 58 Er6   0.06967 0.51487 0.49469
```

| Site | Atoms in the cell | Neighbours (within 1.2 times either atom's nearest, as they are or scaled by covalent radii, with no atom but hydrogen between; a cation among anions lists only those) |
| --- | --- | --- |
| Cl1 | 1 | 2 Er at 2.59–2.65 Å |
| Cl2 | 1 | 2 Er at 2.59–2.65 Å |
| Cl3 | 1 | 2 Er at 2.61–2.64 Å |
| Cl4 | 1 | 2 Er at 2.60–2.64 Å; 1 Br at 3.64 Å |
| Cl5 | 1 | 2 Er at 2.60–2.64 Å; 1 Br at 3.63 Å |
| Cl6 | 1 | 2 Er at 2.61–2.64 Å |
| Cl7 | 1 | 2 Er at 2.60–2.61 Å |
| Cl8 | 1 | 2 Er at 2.60–2.61 Å |
| K1 | 1 | 9 Br at 3.19–3.82 Å |
| K2 | 1 | 9 Br at 3.20–3.83 Å |
| Br1 | 1 | 1 Te at 2.56 Å; 1 K at 3.46 Å |
| Br2 | 1 | 1 Te at 2.49 Å |
| Br3 | 1 | 1 Te at 2.49 Å |
| Br4 | 1 | 1 Te at 2.56 Å; 1 K at 3.47 Å |
| Br5 | 1 | 1 Er at 2.73 Å; 1 Te at 3.19 Å; 1 K at 3.20 Å |
| Br6 | 1 | 1 Er at 2.74 Å; 1 Te at 2.91 Å |
| Br7 | 1 | 1 Er at 2.74 Å; 1 Te at 2.91 Å |
| Br8 | 1 | 1 Er at 2.73 Å; 1 Te at 3.19 Å; 1 K at 3.19 Å |
| Br9 | 1 | 2 Er at 2.73–2.79 Å |
| Br10 | 1 | 2 Er at 2.73–2.80 Å |
| Br11 | 1 | 1 Te at 2.53 Å; 1 Br at 3.54 Å; 1 K at 3.72 Å |
| Br12 | 1 | 1 Te at 2.53 Å; 1 Br at 3.54 Å; 1 K at 3.72 Å |
| Br13 | 1 | 1 Te at 2.52 Å |
| Br14 | 1 | 1 Te at 2.52 Å |
| Br15 | 1 | 1 Te at 2.52 Å |
| Br16 | 1 | 1 Te at 2.66 Å; 1 K at 3.27 Å |
| Br17 | 1 | 1 Te at 2.67 Å; 1 K at 3.26 Å |
| Br18 | 1 | 1 Te at 2.52 Å |
| Br19 | 1 | 2 Te at 3.05–3.12 Å; 2 K at 3.44–3.57 Å; 2 Br at 3.54–3.62 Å; 1 Cl at 3.63 Å |
| Br20 | 1 | 2 Te at 3.05–3.12 Å; 2 K at 3.44–3.57 Å; 2 Br at 3.54–3.62 Å; 1 Cl at 3.64 Å |
| Br21 | 1 | 1 Te at 2.72 Å; 1 Er at 2.84 Å |
| Br22 | 1 | 1 Te at 2.72 Å; 1 Er at 2.84 Å |
| Br23 | 1 | 1 Te at 2.52 Å; 1 K at 3.42 Å; 1 Br at 3.62 Å |
| Br24 | 1 | 1 Te at 2.52 Å; 1 K at 3.43 Å; 1 Br at 3.62 Å |
| Br25 | 1 | 1 Te at 2.65 Å; 1 K at 3.35 Å |
| Br26 | 1 | 1 Te at 2.65 Å; 1 K at 3.34 Å |
| Br27 | 1 | 1 Er at 2.72 Å; 1 Te at 3.26 Å |
| Br28 | 1 | 1 Er at 2.72 Å; 1 Te at 3.26 Å |
| Br29 | 1 | 1 Er at 2.73 Å; 1 Te at 2.96 Å |
| Br30 | 1 | 1 Er at 2.73 Å; 1 Te at 2.96 Å |
| Br31 | 1 | 1 Te at 2.78 Å; 1 Er at 2.83 Å; 1 K at 3.83 Å |
| Br32 | 1 | 1 Te at 2.78 Å; 1 Er at 2.83 Å; 1 K at 3.82 Å |
| Br33 | 1 | 1 Te at 2.52 Å |
| Br34 | 1 | 1 Te at 2.52 Å |
| Br35 | 1 | 2 Er at 2.74–2.80 Å |
| Br36 | 1 | 2 Er at 2.74–2.80 Å |
| Te1 | 1 | 6 Br at 2.52–2.96 Å |
| Te2 | 1 | 6 Br at 2.52–2.96 Å |
| Te3 | 1 | 3 Br at 2.49–2.53 Å; 3 Br at 3.05–3.26 Å |
| Te4 | 1 | 3 Br at 2.49–2.53 Å; 3 Br at 3.05–3.26 Å |
| Te5 | 1 | 4 Br at 2.52–2.66 Å; 1 Br at 3.12 Å |
| Te6 | 1 | 4 Br at 2.52–2.67 Å; 1 Br at 3.12 Å |
| Er1 | 1 | 6 Br at 2.73–2.84 Å |
| Er2 | 1 | 6 Br at 2.73–2.84 Å |
| Er3 | 1 | 4 Cl at 2.61–2.65 Å; 2 Br at 2.72–2.73 Å |
| Er4 | 1 | 4 Cl at 2.61–2.65 Å; 2 Br at 2.72–2.73 Å |
| Er5 | 1 | 4 Cl at 2.59–2.61 Å; 2 Br at 2.79–2.80 Å |
| Er6 | 1 | 4 Cl at 2.59–2.61 Å; 2 Br at 2.80–2.80 Å |

The main run is in r²SCAN, on a 4×2×2 mesh of k-points. Its settings, its last cycles and its gradients are:

```
ENCUT = 600
LASPH = True
EDIFF = 1.1599999999999999e-05
ISMEAR = 0
SIGMA = 0.03
METAGGA = R2SCAN
LEFG = True

       N       E                     dE             d eps       ncg     rms          rms(c)
DAV:  10    -0.973900401472E+03   -0.21323E-03   -0.36596E-03 11840   0.156E-01    0.618E-01
DAV:  11    -0.973900384089E+03    0.17383E-04   -0.21230E-04 10568   0.772E-02    0.586E-01
DAV:  12    -0.973900391936E+03   -0.78470E-05   -0.71308E-06  5184   0.247E-02
   1 F= -.97390039E+03 E0= -.97390039E+03  d E =-.220777E-32

Electric field gradients (V/A^2)
---------------------------------------------------------------------
 ion       V_xx      V_yy      V_zz      V_xy      V_xz      V_yz
---------------------------------------------------------------------
   1      24.294    10.482   -34.775    10.032    23.459     3.105
   2      24.420    10.657   -35.077    -9.808    23.383    -3.479
   3      19.513   -29.933    10.420    29.160    -7.094    -4.405
   4      18.795   -29.053    10.257    29.195   -12.919     2.784
   5      18.901   -29.280    10.380   -29.000   -12.961    -2.899
   6      19.655   -30.210    10.555   -28.857    -7.129     4.410
   7      20.702     8.494   -29.195    16.070    23.139    -7.306
   8      20.789     8.465   -29.254   -16.005    22.957     7.221
   9       2.075     9.415   -11.490    -4.834    -0.682     5.800
  10       2.028     9.370   -11.398     4.824    -1.019    -5.626
  11    -124.841   403.581  -278.740   294.305    32.912    -4.675
  12     348.886  -163.648  -185.238  -336.710  -304.898   150.813
  13     349.537  -165.136  -184.401   335.079  -306.004  -150.559
  14    -118.167   398.208  -280.041  -297.980    33.856     4.425
  15      51.030   -63.813    12.782    99.661   -91.705    -9.150
  16      -1.759   138.100  -136.341   -80.465    77.486   -26.268
  17      -1.471   139.595  -138.124    80.592    77.646    25.276
  18      52.238   -64.908    12.670   -99.203   -91.649     8.649
  19     -65.920    34.300    31.620   -51.142   -68.902   -25.292
  20     -65.639    33.560    32.079    50.690   -69.098    25.390
  21     -42.444  -335.925   378.368     1.904   436.196   -20.965
  22     -43.717  -335.794   379.512    -3.250   435.427    18.904
  23    -131.484  -313.620   445.104   -13.953  -303.664    -2.943
  24    -134.543  -313.371   447.913    15.236  -301.552    -1.243
  25    -299.090  -310.403   609.493   -37.081  -119.805    37.490
  26     206.950   -39.279  -167.670   276.081    40.582    29.208
  27     212.701   -46.028  -166.673  -271.248    41.148   -27.467
  28    -299.049  -309.836   608.884    37.104  -122.410   -43.651
  29    -134.132    25.610   108.522    37.859    -7.592  -103.460
  30    -134.054    24.198   109.856   -37.186    -7.905   103.296
  31     188.551  -139.328   -49.223   238.107    96.055    62.477
  32     193.747  -145.852   -47.895  -232.674    98.507   -57.166
  33    -147.884   436.520  -288.636  -401.252    94.749  -158.667
  34    -152.083   441.930  -289.846   396.227    93.736   159.209
  35     202.091     7.242  -209.333  -286.305    80.642   -19.698
  36     203.040     6.519  -209.559   286.510    79.129    19.283
  37     -57.430    15.561    41.869    48.555   101.452   -46.619
  38     -57.572    16.936    40.636   -47.749   101.822    46.826
  39      -1.772  -132.504   134.276    64.989   -63.992     9.634
  40      -1.951  -132.199   134.151   -65.108   -64.376    -9.168
  41     117.399    -8.676  -108.723   -86.535   205.577   -67.881
  42     117.753    -7.681  -110.072    85.713   202.580    65.679
  43    -126.176   355.349  -229.173  -336.837  -138.311   247.760
  44    -125.060   354.061  -229.002   337.586  -137.925  -246.959
  45     -75.011    42.159    32.852   -56.102   -46.147   -23.824
  46     -74.370    42.176    32.194    56.073   -46.485    23.939
  47      84.794   -27.101   -57.693    42.728    38.044    67.439
  48      85.086   -28.471   -56.615   -40.646    39.790   -67.284
  49     114.088  -111.067    -3.021   -32.029     4.943  -156.996
  50     114.205  -111.980    -2.225    32.049     5.252   157.225
  51     -32.676     2.058    30.618    17.416    73.791  -113.556
  52     -33.745     2.473    31.272   -17.024    73.014   113.370
  53     -12.521     5.298     7.223   -36.285   -35.176    -9.870
  54     -11.986     5.333     6.652    35.861   -34.262     8.606
  55     -43.854    20.211    23.643   -24.201     5.810   -33.454
  56     -43.655    19.806    23.850    23.727     5.726    33.890
  57     -62.034    27.312    34.721   -15.900    -2.076   -15.391
  58     -61.773    27.651    34.121    14.957    -2.740    15.629
```

For an error bar it is repeated in LAK, on a 4×2×2 mesh of k-points. Its settings, its last cycles and its gradients are:

```
ENCUT = 600
LASPH = True
EDIFF = 1.1599999999999999e-05
ISMEAR = 0
SIGMA = 0.03
METAGGA = LAK
LEFG = True

       N       E                     dE             d eps       ncg     rms          rms(c)
DAV:   9     0.106680214729E+04    0.25725E-04   -0.14179E-05  5272   0.285E-02    0.169E-02
DAV:  10     0.106680217626E+04    0.28968E-04   -0.16597E-05  5184   0.331E-02    0.117E-02
DAV:  11     0.106680217571E+04   -0.54280E-06   -0.16814E-05  5184   0.340E-02
   1 F= 0.10668022E+04 E0= 0.10668022E+04  d E =-.333657E-20

Electric field gradients (V/A^2)
---------------------------------------------------------------------
 ion       V_xx      V_yy      V_zz      V_xy      V_xz      V_yz
---------------------------------------------------------------------
   1      24.698     8.324   -33.022     9.208    22.013     3.353
   2      24.848     8.486   -33.334    -8.964    21.945    -3.744
   3      19.227   -27.910     8.683    27.913    -6.773    -4.684
   4      19.398   -27.794     8.396    26.981   -13.777     2.299
   5      19.531   -28.006     8.475   -26.760   -13.762    -2.408
   6      19.366   -28.161     8.795   -27.665    -6.822     4.656
   7      21.479     6.152   -27.631    16.728    21.316    -6.222
   8      21.594     6.079   -27.673   -16.627    21.172     6.142
   9       2.200     8.989   -11.189    -4.761    -0.238     5.834
  10       2.155     8.922   -11.077     4.763    -0.555    -5.622
  11    -122.669   398.405  -275.736   290.835    32.455    -6.514
  12     344.967  -161.634  -183.334  -333.875  -302.852   149.700
  13     345.528  -163.079  -182.448   332.236  -303.926  -149.467
  14    -116.215   393.234  -277.019  -294.537    33.356     6.248
  15      44.542   -59.484    14.942    90.478   -83.801    -4.901
  16      -1.164   129.479  -128.315   -75.970    74.115   -23.655
  17      -0.785   130.857  -130.071    76.180    74.332    22.689
  18      45.569   -60.354    14.784   -90.007   -83.744     4.425
  19     -63.440    35.106    28.334   -48.029   -66.296   -25.102
  20     -63.172    34.424    28.748    47.484   -66.487    25.292
  21     -43.263  -333.256   376.519     1.586   432.965   -18.598
  22     -44.531  -333.153   377.684    -2.913   432.202    16.617
  23    -129.246  -310.992   440.238   -13.675  -302.115    -3.921
  24    -132.156  -310.898   443.055    14.896  -299.929    -0.227
  25    -293.982  -310.044   604.025   -36.018  -119.568    39.091
  26     198.790   -35.644  -163.146   273.591    41.406    26.075
  27     204.389   -42.256  -162.133  -268.992    41.978   -24.399
  28    -294.062  -309.259   603.321    36.193  -122.067   -45.196
  29    -118.400    24.272    94.128    33.313    -3.860   -98.301
  30    -118.352    22.888    95.463   -32.649    -4.102    98.079
  31     187.436  -135.578   -51.857   234.951    95.194    59.999
  32     192.276  -141.852   -50.424  -229.484    97.513   -54.838
  33    -144.857   431.461  -286.604  -397.504    94.341  -158.770
  34    -149.084   436.830  -287.747   392.600    93.331   159.247
  35     201.931     2.170  -204.101  -282.092    77.599   -20.347
  36     202.771     1.605  -204.376   282.025    76.074    20.013
  37     -47.271    15.578    31.693    49.652    92.244   -41.255
  38     -47.393    16.869    30.524   -48.864    92.582    41.352
  39       0.612  -122.792   122.179    62.002   -58.019    11.070
  40       0.520  -122.538   122.018   -62.174   -58.323   -10.626
  41     114.639   -10.744  -103.894   -84.195   200.330   -63.555
  42     114.910    -9.782  -105.129    83.253   197.280    61.390
  43    -126.126   352.959  -226.833  -333.276  -136.309   244.330
  44    -124.994   351.595  -226.601   333.974  -135.932  -243.566
  45     -73.319    40.838    32.481   -53.853   -42.733   -24.280
  46     -72.655    40.717    31.937    53.789   -43.216    24.358
  47      81.971   -24.192   -57.779    46.396    44.275    63.388
  48      82.209   -25.449   -56.760   -44.476    45.873   -63.125
  49     109.844  -110.477     0.632   -29.781     5.995  -150.441
  50     109.981  -111.351     1.369    29.808     6.315   150.726
  51     -31.877     6.292    25.584    10.535    70.901  -110.310
  52     -33.056     6.836    26.220    -9.952    70.083   110.106
  53     -11.769     4.106     7.663   -41.948   -41.332    -8.973
  54     -11.468     4.329     7.139    41.480   -40.407     7.689
  55     -52.437    25.282    27.155   -29.536     7.838   -40.183
  56     -52.397    24.915    27.482    29.028     7.802    40.808
  57     -71.154    31.413    39.742   -17.373     0.537   -16.282
  58     -71.368    31.669    39.698    16.173    -0.433    16.809
```

At Br23, atom 33 of the table, the tensor's principal values are -319.29, -356.65 and 675.94 V/Å². As 1 V/Å² is 10²⁰ V/m², Vzz = 67.594×10²¹ V/m², and η = |-31.929 − (-35.665)|/67.594 = 0.06. Its coupling is C_Q = eQVzz/h = 0.02418 × (308.7) × (67.594) = 504.545 MHz.

| Site | Atoms | Vzz (10²¹ V/m²) | η |
| --- | --- | --- | --- |
| Cl1 | 1 | -4.296 ± 0.250 | 0.71 ± 0.05 |
| Cl2 | 1 | -4.317 ± 0.247 | 0.70 ± 0.05 |
| Cl3 | 1 | -4.346 ± 0.255 | 0.64 ± 0.05 |
| Cl4 | 1 | -4.410 ± 0.279 | 0.67 ± 0.10 |
| Cl5 | 1 | -4.414 ± 0.283 | 0.67 ± 0.10 |
| Cl6 | 1 | -4.343 ± 0.253 | 0.64 ± 0.05 |
| Cl7 | 1 | -4.162 ± 0.280 | 0.72 ± 0.13 |
| Cl8 | 1 | -4.148 ± 0.279 | 0.72 ± 0.13 |
| K1 | 1 | +1.306 ± 0.023 | 0.99 ± 0.02 |
| K2 | 1 | +1.301 ± 0.043 | 0.97 ± 0.02 |
| Br1 | 1 | +53.498 ± 0.657 | 0.13 ± <0.01 |
| Br2 | 1 | +65.368 ± 0.565 | 0.01 ± <0.01 |
| Br3 | 1 | +65.350 ± 0.572 | 0.01 ± <0.01 |
| Br4 | 1 | +53.442 ± 0.642 | 0.13 ± <0.01 |
| Br5 | 1 | +15.872 ± 1.586 | 0.68 ± 0.06 |
| Br6 | 1 | +18.506 ± 1.112 | 0.86 ± 0.01 |
| Br7 | 1 | +18.602 ± 1.111 | 0.87 ± 0.01 |
| Br8 | 1 | +15.878 ± 1.594 | 0.69 ± 0.06 |
| Br9 | 1 | -12.234 ± 0.491 | 0.10 ± 0.03 |
| Br10 | 1 | -12.206 ± 0.492 | 0.11 ± 0.03 |
| Br11 | 1 | +65.254 ± 0.452 | 0.05 ± <0.01 |
| Br12 | 1 | +65.223 ± 0.449 | 0.05 ± <0.01 |
| Br13 | 1 | +57.554 ± 0.489 | 0.10 ± <0.01 |
| Br14 | 1 | +57.596 ± 0.493 | 0.10 ± <0.01 |
| Br15 | 1 | +62.690 ± 0.520 | 0.10 ± <0.01 |
| Br16 | 1 | +39.059 ± 0.700 | 0.12 ± 0.01 |
| Br17 | 1 | +38.826 ± 0.695 | 0.12 ± 0.01 |
| Br18 | 1 | +62.757 ± 0.530 | 0.10 ± <0.01 |
| Br19 | 1 | +18.095 ± 1.564 | 0.59 ± 0.05 |
| Br20 | 1 | +18.122 ± 1.575 | 0.58 ± 0.04 |
| Br21 | 1 | +34.660 ± 0.368 | 0.53 ± 0.02 |
| Br22 | 1 | +34.492 ± 0.393 | 0.53 ± 0.01 |
| Br23 | 1 | +67.594 ± 0.615 | 0.06 ± <0.01 |
| Br24 | 1 | +67.532 ± 0.613 | 0.05 ± <0.01 |
| Br25 | 1 | +41.660 ± 0.610 | 0.16 ± 0.01 |
| Br26 | 1 | +41.682 ± 0.635 | 0.15 ± 0.01 |
| Br27 | 1 | -14.747 ± 1.204 | 0.46 ± 0.08 |
| Br28 | 1 | -14.759 ± 1.213 | 0.46 ± 0.08 |
| Br29 | 1 | -16.326 ± 1.066 | 0.97 ± 0.05 |
| Br30 | 1 | -16.307 ± 1.059 | 0.97 ± 0.05 |
| Br31 | 1 | +28.017 ± 0.775 | 0.65 ± 0.01 |
| Br32 | 1 | +27.668 ± 0.788 | 0.66 ± 0.01 |
| Br33 | 1 | +62.301 ± 0.645 | 0.05 ± <0.01 |
| Br34 | 1 | +62.234 ± 0.651 | 0.05 ± <0.01 |
| Br35 | 1 | -11.557 ± 0.433 | 0.14 ± 0.02 |
| Br36 | 1 | -11.535 ± 0.431 | 0.15 ± 0.02 |
| Te1 | 1 | +11.988 ± 0.347 | 0.86 ± 0.13 |
| Te2 | 1 | +11.956 ± 0.342 | 0.86 ± 0.13 |
| Te3 | 1 | -22.467 ± 0.802 | 0.20 ± <0.01 |
| Te4 | 1 | -22.521 ± 0.796 | 0.20 ± <0.01 |
| Te5 | 1 | +14.282 ± 0.326 | 0.92 ± 0.07 |
| Te6 | 1 | +14.291 ± 0.321 | 0.91 ± 0.07 |

| Site | Nucleus | C_Q (MHz) | Lines with no applied or hyperfine field (MHz) |
| --- | --- | --- | --- |
| Cl1 | ³⁵Cl | +8.49 ± 0.49 | 4.58 |
| Cl2 | ³⁵Cl | +8.53 ± 0.49 | 4.60 |
| Cl3 | ³⁵Cl | +8.59 ± 0.50 | 4.58 |
| Cl4 | ³⁵Cl | +8.71 ± 0.55 | 4.67 |
| Cl5 | ³⁵Cl | +8.72 ± 0.56 | 4.67 |
| Cl6 | ³⁵Cl | +8.58 ± 0.50 | 4.57 |
| Cl7 | ³⁵Cl | +8.22 ± 0.55 | 4.45 |
| Cl8 | ³⁵Cl | +8.19 ± 0.55 | 4.44 |
| K1 | ³⁹K | +1.90 ± 0.03 | 1.10 |
| K2 | ³⁹K | +1.90 ± 0.06 | 1.09 |
| Br1 | ⁷⁹Br | +399.3 ± 4.9 | 200.2 |
| Br2 | ⁷⁹Br | +487.9 ± 4.2 | 244.0 |
| Br3 | ⁷⁹Br | +487.8 ± 4.3 | 243.9 |
| Br4 | ⁷⁹Br | +398.9 ± 4.8 | 200.0 |
| Br5 | ⁷⁹Br | +118.5 ± 11.8 | 63.7 |
| Br6 | ⁷⁹Br | +138.1 ± 8.3 | 77.1 |
| Br7 | ⁷⁹Br | +138.9 ± 8.3 | 77.6 |
| Br8 | ⁷⁹Br | +118.5 ± 11.9 | 63.7 |
| Br9 | ⁷⁹Br | -91.3 ± 3.7 | 45.7 |
| Br10 | ⁷⁹Br | -91.1 ± 3.7 | 45.6 |
| Br11 | ⁷⁹Br | +487.1 ± 3.4 | 243.6 |
| Br12 | ⁷⁹Br | +486.8 ± 3.4 | 243.5 |
| Br13 | ⁷⁹Br | +429.6 ± 3.6 | 215.2 |
| Br14 | ⁷⁹Br | +429.9 ± 3.7 | 215.3 |
| Br15 | ⁷⁹Br | +467.9 ± 3.9 | 234.4 |
| Br16 | ⁷⁹Br | +291.6 ± 5.2 | 146.1 |
| Br17 | ⁷⁹Br | +289.8 ± 5.2 | 145.2 |
| Br18 | ⁷⁹Br | +468.4 ± 4.0 | 234.6 |
| Br19 | ⁷⁹Br | +135.1 ± 11.7 | 71.3 |
| Br20 | ⁷⁹Br | +135.3 ± 11.8 | 71.4 |
| Br21 | ⁷⁹Br | +258.7 ± 2.7 | 135.3 |
| Br22 | ⁷⁹Br | +257.5 ± 2.9 | 134.7 |
| Br23 | ⁷⁹Br | +504.5 ± 4.6 | 252.4 |
| Br24 | ⁷⁹Br | +504.1 ± 4.6 | 252.2 |
| Br25 | ⁷⁹Br | +311.0 ± 4.5 | 156.1 |
| Br26 | ⁷⁹Br | +311.1 ± 4.7 | 156.2 |
| Br27 | ⁷⁹Br | -110.1 ± 9.0 | 57.0 |
| Br28 | ⁷⁹Br | -110.2 ± 9.1 | 57.0 |
| Br29 | ⁷⁹Br | -121.9 ± 8.0 | 69.8 |
| Br30 | ⁷⁹Br | -121.7 ± 7.9 | 69.8 |
| Br31 | ⁷⁹Br | +209.1 ± 5.8 | 111.7 |
| Br32 | ⁷⁹Br | +206.5 ± 5.9 | 110.5 |
| Br33 | ⁷⁹Br | +465.0 ± 4.8 | 232.6 |
| Br34 | ⁷⁹Br | +464.5 ± 4.9 | 232.4 |
| Br35 | ⁷⁹Br | -86.3 ± 3.2 | 43.3 |
| Br36 | ⁷⁹Br | -86.1 ± 3.2 | 43.2 |

### TeBr4, a competing phase

Within 0.02 Å its space group is I41/amd, and its cell of 40 atoms has these vectors in Å, which fix x, y and z: a₁ = (0.0000, 0.0000, -10.8963); a₂ = (7.8474, -7.8474, -5.4481); a₃ = (-7.8474, -7.8474, 5.4481). Each atom's number in VASP's tables for this cell (a supercell has its own), its site and its fractional coordinates are:

```
  1 Br1   0.11190 0.12668 0.63098
  2 Br2   0.87255 0.62368 0.62368
  3 Br1   0.14240 0.86902 0.37332
  4 Br2   0.99887 0.12368 0.87632
  5 Br1   0.23092 0.13098 0.37332
  6 Br1   0.76142 0.63098 0.87332
  7 Br3   0.38174 0.36892 0.36892
  8 Br2   0.50377 0.62368 0.37632
  9 Br2   0.87745 0.12368 0.12368
 10 Br1   0.98857 0.37332 0.13098
 11 Br2   0.24623 0.87632 0.12368
 12 Br1   0.51908 0.87332 0.63098
 13 Br3   0.98718 0.63108 0.36892
 14 Br3   0.36826 0.86892 0.86892
 15 Br1   0.60760 0.87332 0.36902
 16 Br1   0.14240 0.62668 0.13098
 17 Br2   0.75113 0.37632 0.62368
 18 Br1   0.63810 0.13098 0.62668
 19 Br1   0.63810 0.37332 0.86902
 20 Br1   0.98857 0.86902 0.62668
 21 Br1   0.51908 0.36902 0.12668
 22 Br3   0.76282 0.86892 0.13108
 23 Br3   0.38174 0.63108 0.63108
 24 Br1   0.76142 0.12668 0.36902
 25 Br3   0.24934 0.36892 0.63108
 26 Br1   0.23092 0.62668 0.86902
 27 Br3   0.50066 0.13108 0.86892
 28 Br1   0.60760 0.63098 0.12668
 29 Br3   0.36826 0.13108 0.13108
 30 Br2   0.87255 0.37632 0.37632
 31 Br1   0.11190 0.36902 0.87332
 32 Br2   0.87745 0.87632 0.87632
 33 Te1   0.53834 0.35910 0.64090
 34 Te1   0.10256 0.35910 0.35910
 35 Te1   0.64743 0.14090 0.14090
 36 Te1   0.25653 0.64090 0.35910
 37 Te1   0.10256 0.64090 0.64090
 38 Te1   0.21166 0.14090 0.85910
 39 Te1   0.49347 0.85910 0.14090
 40 Te1   0.64744 0.85910 0.85910
```

| Site | Atoms in the cell | Neighbours (within 1.2 times either atom's nearest, as they are or scaled by covalent radii, with no atom but hydrogen between; a cation among anions lists only those) |
| --- | --- | --- |
| Br1 | 16 | 1 Te at 2.54 Å |
| Br2 | 8 | 1 Te at 2.52 Å |
| Br3 | 8 | 3 Te at 3.03–3.05 Å |
| Te1 | 8 | 3 Br at 2.52–2.54 Å; 3 Br at 3.03–3.05 Å |

The main run is in r²SCAN, on a 3×2×2 mesh of k-points. Its settings, its last cycles and its gradients are:

```
ENCUT = 600
LASPH = True
EDIFF = 1.2e-05
ISMEAR = 0
SIGMA = 0.03
METAGGA = R2SCAN
LEFG = True

       N       E                     dE             d eps       ncg     rms          rms(c)
DAV:  24    -0.644210142504E+03    0.46722E-04   -0.23274E-04  2192   0.364E-02    0.358E-01
DAV:  25    -0.644210110135E+03    0.32370E-04   -0.56497E-05  2032   0.143E-02    0.266E-01
DAV:  26    -0.644210113706E+03   -0.35716E-05   -0.70630E-06  1136   0.674E-03
   1 F= -.64421011E+03 E0= -.64421011E+03  d E =-.878449E-17

Electric field gradients (V/A^2)
---------------------------------------------------------------------
 ion       V_xx      V_yy      V_zz      V_xy      V_xz      V_yz
---------------------------------------------------------------------
   1      73.427   214.635  -288.062   429.566   -23.693   -21.647
   2    -292.328  -283.992   576.319    -0.000     0.001   106.761
   3      73.426   214.635  -288.062  -429.566    23.694   -21.647
   4    -283.991  -292.328   576.319    -0.000  -106.760     0.000
   5     214.636    73.426  -288.062  -429.566    21.648   -23.693
   6     214.635    73.426  -288.062  -429.566   -21.646    23.694
   7      16.859    -4.157   -12.701    -0.000     0.000    30.126
   8    -283.992  -292.327   576.319    -0.000   106.761     0.000
   9    -292.328  -283.992   576.319     0.000     0.001  -106.761
  10     214.635    73.426  -288.062   429.566   -21.646   -23.694
  11    -283.992  -292.327   576.319    -0.000   106.761     0.000
  12     214.636    73.426  -288.062   429.566    21.648    23.693
  13      -4.157    16.858   -12.701    -0.000   -30.125     0.000
  14      16.859    -4.157   -12.701     0.000     0.000   -30.126
  15      73.426   214.635  -288.062   429.566    23.694    21.647
  16      73.426   214.635  -288.062   429.566    23.694    21.647
  17    -283.991  -292.328   576.319    -0.000  -106.760     0.000
  18      73.427   214.635  -288.062  -429.566   -23.693    21.647
  19      73.427   214.635  -288.062   429.566   -23.693   -21.647
  20     214.635    73.426  -288.062  -429.566   -21.646    23.694
  21     214.636    73.426  -288.062  -429.566    21.648   -23.693
  22      -4.157    16.858   -12.701    -0.000   -30.125     0.000
  23      16.859    -4.157   -12.701     0.000     0.000   -30.126
  24     214.635    73.426  -288.062   429.566   -21.646   -23.694
  25      -4.157    16.858   -12.701    -0.000    30.126     0.000
  26     214.636    73.426  -288.062   429.566    21.648    23.693
  27      -4.157    16.858   -12.701    -0.000    30.126     0.000
  28      73.426   214.635  -288.062  -429.566    23.694   -21.647
  29      16.859    -4.157   -12.701    -0.000     0.000    30.126
  30    -292.328  -283.992   576.319     0.000     0.001  -106.761
  31      73.427   214.635  -288.062  -429.566   -23.693    21.647
  32    -292.328  -283.992   576.319    -0.000     0.001   106.761
  33     -53.334    69.093   -15.759     0.000   -96.245    -0.000
  34      69.093   -53.334   -15.759     0.000     0.000   -96.245
  35      69.093   -53.334   -15.759     0.000     0.000   -96.245
  36     -53.334    69.093   -15.759    -0.000    96.245     0.000
  37      69.093   -53.334   -15.759    -0.000     0.000    96.245
  38     -53.334    69.093   -15.759     0.000   -96.245    -0.000
  39     -53.334    69.093   -15.759    -0.000    96.245     0.000
  40      69.093   -53.334   -15.759    -0.000     0.000    96.245
```

For an error bar it is repeated in LAK, on a 3×2×2 mesh of k-points. Its settings, its last cycles and its gradients are:

```
ENCUT = 600
LASPH = True
EDIFF = 8e-06
ISMEAR = 0
SIGMA = 0.03
METAGGA = LAK
LEFG = True

       N       E                     dE             d eps       ncg     rms          rms(c)
DAV:   8     0.791412308385E+03    0.64087E-04   -0.12641E-04  2184   0.347E-02    0.224E-01
DAV:   9     0.791412312828E+03    0.44434E-05   -0.92519E-05  2272   0.238E-02    0.883E-02
DAV:  10     0.791412318204E+03    0.53754E-05   -0.24425E-05  1736   0.151E-02
   1 F= 0.79141232E+03 E0= 0.79141232E+03  d E =-.277646E-13

Electric field gradients (V/A^2)
---------------------------------------------------------------------
 ion       V_xx      V_yy      V_zz      V_xy      V_xz      V_yz
---------------------------------------------------------------------
   1      71.664   214.604  -286.268   426.755   -24.115   -21.939
   2    -289.280  -282.514   571.794    -0.000     0.001   108.186
   3      71.664   214.604  -286.268  -426.755    24.117   -21.939
   4    -282.514  -289.280   571.794     0.000  -108.186    -0.000
   5     214.604    71.664  -286.268  -426.755    21.940   -24.116
   6     214.604    71.664  -286.268  -426.755   -21.938    24.116
   7      17.417    -4.600   -12.817     0.000     0.000    29.021
   8    -282.514  -289.280   571.794     0.000   108.187    -0.000
   9    -289.280  -282.514   571.794     0.000     0.001  -108.186
  10     214.604    71.664  -286.268   426.755   -21.938   -24.116
  11    -282.514  -289.280   571.794     0.000   108.187    -0.000
  12     214.604    71.664  -286.268   426.755    21.940    24.116
  13      -4.600    17.417   -12.817     0.000   -29.021    -0.000
  14      17.417    -4.600   -12.817     0.000     0.000   -29.021
  15      71.664   214.604  -286.268   426.756    24.117    21.939
  16      71.664   214.604  -286.268   426.756    24.117    21.939
  17    -282.514  -289.280   571.794     0.000  -108.186    -0.000
  18      71.664   214.604  -286.268  -426.755   -24.115    21.939
  19      71.664   214.604  -286.268   426.755   -24.115   -21.939
  20     214.604    71.664  -286.268  -426.755   -21.938    24.116
  21     214.604    71.664  -286.268  -426.755    21.940   -24.116
  22      -4.600    17.417   -12.817     0.000   -29.021    -0.000
  23      17.417    -4.600   -12.817     0.000     0.000   -29.021
  24     214.604    71.664  -286.268   426.755   -21.938   -24.116
  25      -4.600    17.417   -12.817     0.000    29.022    -0.000
  26     214.604    71.664  -286.268   426.755    21.940    24.116
  27      -4.600    17.417   -12.817     0.000    29.022    -0.000
  28      71.664   214.604  -286.268  -426.755    24.117   -21.939
  29      17.417    -4.600   -12.817     0.000     0.000    29.021
  30    -289.280  -282.514   571.794     0.000     0.001  -108.186
  31      71.664   214.604  -286.268  -426.755   -24.115    21.939
  32    -289.280  -282.514   571.794    -0.000     0.001   108.186
  33     -48.878    62.769   -13.890    -0.000   -87.360     0.000
  34      62.769   -48.878   -13.890    -0.000     0.000   -87.360
  35      62.769   -48.878   -13.890    -0.000     0.000   -87.360
  36     -48.878    62.769   -13.890     0.000    87.360    -0.000
  37      62.769   -48.878   -13.890     0.000     0.000    87.360
  38     -48.878    62.769   -13.890    -0.000   -87.360     0.000
  39     -48.878    62.769   -13.890     0.000    87.360    -0.000
  40      62.769   -48.878   -13.890     0.000     0.000    87.360
```

At Br2, atom 2 of the table, the tensor's principal values are -292.33, -297.04 and 589.37 V/Å². As 1 V/Å² is 10²⁰ V/m², Vzz = 58.937×10²¹ V/m², and η = |-29.233 − (-29.704)|/58.937 = 0.01. Its coupling is C_Q = eQVzz/h = 0.02418 × (308.7) × (58.937) = 439.925 MHz.

| Site | Atoms | Vzz (10²¹ V/m²) | η |
| --- | --- | --- | --- |
| Br1 | 16 | +58.053 ± 0.348 | 0.01 ± <0.01 |
| Br2 | 8 | +58.937 ± 0.409 | 0.01 ± <0.01 |
| Br3 | 8 | -3.886 ± 0.084 | 0.13 ± 0.05 |
| Te1 | 8 | -13.261 ± 1.213 | 0.04 ± <0.01 |

| Site | Nucleus | C_Q (MHz) | Lines with no applied or hyperfine field (MHz) |
| --- | --- | --- | --- |
| Br1 | ⁷⁹Br | +433.3 ± 2.6 | 216.7 |
| Br2 | ⁷⁹Br | +439.9 ± 3.1 | 220.0 |
| Br3 | ⁷⁹Br | -29.00 ± 0.62 | 14.54 |

### ErBr3, a competing phase

Within 0.02 Å its space group is C2/m, and its cell of 8 atoms has these vectors in Å, which fix x, y and z: a₁ = (-2.3191, 0.0000, 6.3614); a₂ = (3.4952, -6.0412, 0.0011); a₃ = (3.4952, 6.0412, 0.0011). Each atom's number in VASP's tables for this cell (a supercell has its own), its site and its fractional coordinates are:

```
  1 Br1   0.75413 0.41857 0.06995
  2 Br1   0.75413 0.06995 0.41857
  3 Br2   0.25148 0.22983 0.22983
  4 Br2   0.74852 0.77017 0.77017
  5 Br1   0.24587 0.93005 0.58143
  6 Br1   0.24587 0.58143 0.93005
  7 Er1   0.00000 0.83359 0.16641
  8 Er1   0.00000 0.16641 0.83359
```

| Site | Atoms in the cell | Neighbours (within 1.2 times either atom's nearest, as they are or scaled by covalent radii, with no atom but hydrogen between; a cation among anions lists only those) |
| --- | --- | --- |
| Br1 | 4 | 2 Er at 2.76 Å |
| Br2 | 2 | 2 Er at 2.77 Å |
| Er1 | 2 | 6 Br at 2.76 Å |

The main run is in r²SCAN, on a 4×4×4 mesh of k-points. Its settings, its last cycles and its gradients are:

```
ENCUT = 600
LASPH = True
EDIFF = 1.6e-06
ISMEAR = 0
SIGMA = 0.03
METAGGA = R2SCAN
LEFG = True

       N       E                     dE             d eps       ncg     rms          rms(c)
DAV:   5    -0.164569225613E+03    0.46940E-03   -0.18672E-03  3360   0.281E-01    0.235E-02
DAV:   6    -0.164569239190E+03   -0.13576E-04   -0.13608E-04  3164   0.625E-02    0.277E-02
DAV:   7    -0.164569238556E+03    0.63393E-06   -0.12412E-05  2688   0.272E-02
   1 F= -.16456924E+03 E0= -.16456924E+03  d E =-.190194E-14

Electric field gradients (V/A^2)
---------------------------------------------------------------------
 ion       V_xx      V_yy      V_zz      V_xy      V_xz      V_yz
---------------------------------------------------------------------
   1      33.055   -24.338    -8.717   -49.751   -35.247   -59.151
   2      33.055   -24.338    -8.717    49.751   -35.247    59.151
   3     -57.219    60.841    -3.623     0.000    69.880     0.000
   4     -57.219    60.841    -3.623     0.000    69.880     0.000
   5      33.055   -24.338    -8.717    49.751   -35.247    59.151
   6      33.055   -24.338    -8.717   -49.751   -35.247   -59.151
   7      -2.322    -4.643     6.965     0.000     0.462     0.000
   8      -2.322    -4.643     6.965     0.000     0.462     0.000
```

For an error bar it is repeated in LAK, on a 4×4×4 mesh of k-points. Its settings, its last cycles and its gradients are:

```
ENCUT = 600
LASPH = True
EDIFF = 1.6e-06
ISMEAR = 0
SIGMA = 0.03
METAGGA = LAK
LEFG = True

       N       E                     dE             d eps       ncg     rms          rms(c)
DAV:  13     0.195152702871E+03    0.14166E-04   -0.24258E-05  2892   0.422E-02    0.186E-02
DAV:  14     0.195152700360E+03   -0.25105E-05   -0.19962E-06  1284   0.195E-02    0.118E-02
DAV:  15     0.195152700214E+03   -0.14651E-06   -0.44200E-07  1344   0.150E-02
   1 F= 0.19515270E+03 E0= 0.19515270E+03  d E =-.108735E-24

Electric field gradients (V/A^2)
---------------------------------------------------------------------
 ion       V_xx      V_yy      V_zz      V_xy      V_xz      V_yz
---------------------------------------------------------------------
   1      32.848   -22.956    -9.891   -48.393   -33.852   -56.638
   2      32.848   -22.956    -9.891    48.393   -33.852    56.638
   3     -55.392    59.588    -4.196     0.000    67.006     0.000
   4     -55.392    59.588    -4.196     0.000    67.006     0.000
   5      32.848   -22.956    -9.891    48.393   -33.852    56.638
   6      32.848   -22.956    -9.891   -48.393   -33.852   -56.638
   7      -3.328    -6.255     9.582     0.000     0.626    -0.000
   8      -3.328    -6.255     9.582     0.000     0.626    -0.000
```

At Br2, atom 3 of the table, the tensor's principal values are 44.42, 60.84 and -105.26 V/Å². As 1 V/Å² is 10²⁰ V/m², Vzz = -10.526×10²¹ V/m², and η = |4.442 − (6.084)|/10.526 = 0.16. Its coupling is C_Q = eQVzz/h = 0.02418 × (308.7) × (-10.526) = -78.572 MHz.

| Site | Atoms | Vzz (10²¹ V/m²) | η |
| --- | --- | --- | --- |
| Br1 | 4 | -10.323 ± 0.374 | 0.20 ± 0.03 |
| Br2 | 2 | -10.526 ± 0.374 | 0.16 ± 0.02 |

| Site | Nucleus | C_Q (MHz) | Lines with no applied or hyperfine field (MHz) |
| --- | --- | --- | --- |
| Br1 | ⁷⁹Br | -77.1 ± 2.8 | 38.8 |
| Br2 | ⁷⁹Br | -78.6 ± 2.8 | 39.4 |

### KEr2Cl7, a competing phase

Within 0.02 Å its space group is P21/c, and its cell of 40 atoms has these vectors in Å, which fix x, y and z: a₁ = (6.7776, 0.0000, 0.0147); a₂ = (0.0000, 12.4144, 0.0000); a₃ = (-0.0302, 0.0000, 12.4678). Each atom's number in VASP's tables for this cell (a supercell has its own), its site and its fractional coordinates are:

```
  1 Cl1   0.92298 0.02176 0.12865
  2 Cl1   0.07702 0.97824 0.87135
  3 Cl1   0.07702 0.52176 0.37135
  4 Cl1   0.92298 0.47824 0.62865
  5 Cl2   0.73694 0.31399 0.40030
  6 Cl2   0.26306 0.68601 0.59970
  7 Cl2   0.26306 0.81399 0.09970
  8 Cl2   0.73694 0.18601 0.90030
  9 Cl3   0.51637 0.32702 0.16542
 10 Cl3   0.48363 0.67298 0.83458
 11 Cl3   0.48363 0.82702 0.33458
 12 Cl3   0.51637 0.17298 0.66542
 13 Cl4   0.95946 0.06882 0.38500
 14 Cl4   0.04054 0.93118 0.61500
 15 Cl4   0.04054 0.56882 0.11500
 16 Cl4   0.95946 0.43118 0.88500
 17 Cl5   0.43939 0.06513 0.12255
 18 Cl5   0.56061 0.93487 0.87745
 19 Cl5   0.56061 0.56513 0.37745
 20 Cl5   0.43939 0.43487 0.62255
 21 Cl6   0.00590 0.29096 0.18154
 22 Cl6   0.99410 0.70904 0.81846
 23 Cl6   0.99410 0.79096 0.31846
 24 Cl6   0.00590 0.20904 0.68154
 25 Cl7   0.44282 0.09052 0.38330
 26 Cl7   0.55718 0.90948 0.61670
 27 Cl7   0.55718 0.59052 0.11670
 28 Cl7   0.44282 0.40948 0.88330
 29 K1    0.79838 0.78958 0.03945
 30 K1    0.20162 0.21042 0.96055
 31 K1    0.20162 0.28958 0.46055
 32 K1    0.79838 0.71042 0.53945
 33 Er1   0.78561 0.46247 0.23884
 34 Er1   0.21439 0.53753 0.76116
 35 Er1   0.21439 0.96247 0.26116
 36 Er1   0.78561 0.03753 0.73884
 37 Er2   0.71180 0.16016 0.24727
 38 Er2   0.28820 0.83984 0.75273
 39 Er2   0.28820 0.66016 0.25273
 40 Er2   0.71180 0.33984 0.74727
```

| Site | Atoms in the cell | Neighbours (within 1.2 times either atom's nearest, as they are or scaled by covalent radii, with no atom but hydrogen between; a cation among anions lists only those) |
| --- | --- | --- |
| Cl1 | 4 | 2 Er at 2.68 Å; 1 K at 3.20 Å; 1 K at 3.67 Å |
| Cl2 | 4 | 2 Er at 2.70–2.75 Å; 1 K at 3.25 Å; 1 K at 3.72 Å |
| Cl3 | 4 | 2 Er at 2.64–2.66 Å; 1 K at 3.63 Å |
| Cl4 | 4 | 2 Er at 2.66–2.67 Å; 1 K at 3.33 Å |
| Cl5 | 4 | 2 Er at 2.63–2.69 Å; 1 K at 3.15 Å |
| Cl6 | 4 | 2 Er at 2.70 Å; 1 K at 3.22 Å; 1 K at 3.72 Å |
| Cl7 | 4 | 2 Er at 2.64–2.69 Å; 1 K at 3.12 Å |
| K1 | 4 | 10 Cl at 3.12–3.72 Å |
| Er1 | 4 | 7 Cl at 2.63–2.75 Å |
| Er2 | 4 | 7 Cl at 2.64–2.70 Å |

The main run is in r²SCAN, on a 4×2×2 mesh of k-points. Its settings, its last cycles and its gradients are:

```
ENCUT = 600
LASPH = True
EDIFF = 8e-06
ISMEAR = 0
SIGMA = 0.03
METAGGA = R2SCAN
LEFG = True

       N       E                     dE             d eps       ncg     rms          rms(c)
DAV:   6    -0.577009328641E+03   -0.73702E-04   -0.60647E-04  8512   0.128E-01    0.860E-02
DAV:   7    -0.577009303081E+03    0.25561E-04   -0.10949E-04  6056   0.485E-02    0.239E-02
DAV:   8    -0.577009304355E+03   -0.12741E-05   -0.14295E-05  3864   0.380E-02
   1 F= -.57700930E+03 E0= -.57700930E+03  d E =-.315248E-12

Electric field gradients (V/A^2)
---------------------------------------------------------------------
 ion       V_xx      V_yy      V_zz      V_xy      V_xz      V_yz
---------------------------------------------------------------------
   1       9.202     3.747   -12.950   -32.657     9.348     8.074
   2       9.202     3.747   -12.950   -32.657     9.348     8.074
   3       9.202     3.747   -12.950    32.657     9.348    -8.074
   4       9.202     3.747   -12.950    32.657     9.348    -8.074
   5     -43.255    18.409    24.845    15.651    -2.784    -0.907
   6     -43.255    18.409    24.845    15.651    -2.784    -0.907
   7     -43.255    18.409    24.845   -15.651    -2.784     0.907
   8     -43.255    18.409    24.845   -15.651    -2.784     0.907
   9       3.496    22.663   -26.159     4.195    23.339    -1.297
  10       3.496    22.663   -26.159     4.195    23.339    -1.297
  11       3.496    22.663   -26.159    -4.195    23.339     1.297
  12       3.496    22.663   -26.159    -4.195    23.339     1.297
  13       9.389    -7.803    -1.586   -39.528    -2.204    -2.851
  14       9.389    -7.803    -1.586   -39.528    -2.204    -2.851
  15       9.389    -7.803    -1.586    39.528    -2.204     2.851
  16       9.389    -7.803    -1.586    39.528    -2.204     2.851
  17      17.769   -19.067     1.298    36.800     8.707   -19.314
  18      17.769   -19.067     1.298    36.800     8.707   -19.314
  19      17.769   -19.067     1.298   -36.800     8.707    19.314
  20      17.769   -19.067     1.298   -36.800     8.707    19.314
  21       3.546    25.671   -29.217    -2.067   -21.999     2.643
  22       3.546    25.671   -29.217    -2.067   -21.999     2.643
  23       3.546    25.671   -29.217     2.067   -21.999    -2.643
  24       3.546    25.671   -29.217     2.067   -21.999    -2.643
  25       8.610    -3.998    -4.612    36.994   -11.337     8.900
  26       8.610    -3.998    -4.612    36.994   -11.337     8.900
  27       8.610    -3.998    -4.612   -36.994   -11.337    -8.900
  28       8.610    -3.998    -4.612   -36.994   -11.337    -8.900
  29      -0.888    -5.532     6.420    -1.984    -2.744     3.386
  30      -0.888    -5.532     6.420    -1.984    -2.744     3.386
  31      -0.888    -5.532     6.420     1.984    -2.744    -3.386
  32      -0.888    -5.532     6.420     1.984    -2.744    -3.386
  33     -39.788    10.215    29.573    -4.179    -1.522    14.003
  34     -39.788    10.215    29.573    -4.179    -1.522    14.003
  35     -39.788    10.215    29.573     4.179    -1.522   -14.003
  36     -39.788    10.215    29.573     4.179    -1.522   -14.003
  37     -31.075    11.166    19.909     8.388   -14.277   -10.955
  38     -31.075    11.166    19.909     8.388   -14.277   -10.955
  39     -31.075    11.166    19.909    -8.388   -14.277    10.955
  40     -31.075    11.166    19.909    -8.388   -14.277    10.955
```

For an error bar it is repeated in LAK, on a 4×2×2 mesh of k-points. Its settings, its last cycles and its gradients are:

```
ENCUT = 600
LASPH = True
EDIFF = 8e-06
ISMEAR = 0
SIGMA = 0.03
METAGGA = LAK
LEFG = True

       N       E                     dE             d eps       ncg     rms          rms(c)
DAV:   9     0.341435650730E+03    0.62485E-04   -0.42267E-05  4672   0.484E-02    0.240E-02
DAV:  10     0.341435635600E+03   -0.15129E-04   -0.16634E-05  3600   0.371E-02    0.103E-02
DAV:  11     0.341435631403E+03   -0.41973E-05   -0.10723E-05  3552   0.347E-02
   1 F= 0.34143563E+03 E0= 0.34143563E+03  d E =-.419313E-20

Electric field gradients (V/A^2)
---------------------------------------------------------------------
 ion       V_xx      V_yy      V_zz      V_xy      V_xz      V_yz
---------------------------------------------------------------------
   1       8.939     4.182   -13.121   -30.006     8.683     6.826
   2       8.939     4.182   -13.121   -30.006     8.683     6.826
   3       8.939     4.182   -13.121    30.006     8.683    -6.826
   4       8.939     4.182   -13.121    30.006     8.683    -6.826
   5     -39.989    16.100    23.888    14.752    -2.402    -1.111
   6     -39.989    16.100    23.888    14.752    -2.402    -1.111
   7     -39.989    16.100    23.888   -14.752    -2.402     1.111
   8     -39.989    16.100    23.888   -14.752    -2.402     1.111
   9       3.586    20.428   -24.014     3.723    20.472    -1.149
  10       3.586    20.428   -24.014     3.723    20.472    -1.149
  11       3.586    20.428   -24.014    -3.723    20.472     1.149
  12       3.586    20.428   -24.014    -3.723    20.472     1.149
  13       8.928    -7.037    -1.890   -36.990    -2.124    -2.591
  14       8.928    -7.037    -1.890   -36.990    -2.124    -2.591
  15       8.928    -7.037    -1.890    36.990    -2.124     2.591
  16       8.928    -7.037    -1.890    36.990    -2.124     2.591
  17      17.293   -18.587     1.293    34.144     7.907   -19.282
  18      17.293   -18.587     1.293    34.144     7.907   -19.282
  19      17.293   -18.587     1.293   -34.144     7.907    19.282
  20      17.293   -18.587     1.293   -34.144     7.907    19.282
  21       3.103    23.747   -26.850    -1.968   -19.313     2.188
  22       3.103    23.747   -26.850    -1.968   -19.313     2.188
  23       3.103    23.747   -26.850     1.968   -19.313    -2.188
  24       3.103    23.747   -26.850     1.968   -19.313    -2.188
  25       7.809    -3.636    -4.173    34.429   -11.082     7.475
  26       7.809    -3.636    -4.173    34.429   -11.082     7.475
  27       7.809    -3.636    -4.173   -34.429   -11.082    -7.475
  28       7.809    -3.636    -4.173   -34.429   -11.082    -7.475
  29      -0.890    -5.516     6.406    -1.935    -2.504     3.117
  30      -0.890    -5.516     6.406    -1.935    -2.504     3.117
  31      -0.890    -5.516     6.406     1.935    -2.504    -3.117
  32      -0.890    -5.516     6.406     1.935    -2.504    -3.117
  33     -46.559    11.643    34.915    -4.912    -1.253    15.222
  34     -46.559    11.643    34.915    -4.912    -1.253    15.222
  35     -46.559    11.643    34.915     4.912    -1.253   -15.222
  36     -46.559    11.643    34.915     4.912    -1.253   -15.222
  37     -36.250    12.243    24.007     9.577   -16.427   -12.595
  38     -36.250    12.243    24.007     9.577   -16.427   -12.595
  39     -36.250    12.243    24.007    -9.577   -16.427    12.595
  40     -36.250    12.243    24.007    -9.577   -16.427    12.595
```

At Cl5, atom 17 of the table, the tensor's principal values are 9.63, 40.72 and -50.36 V/Å². As 1 V/Å² is 10²⁰ V/m², Vzz = -5.036×10²¹ V/m², and η = |0.963 − (4.072)|/5.036 = 0.62. Its coupling is C_Q = eQVzz/h = 0.02418 × (-81.7) × (-5.036) = 9.948 MHz.

| Site | Atoms | Vzz (10²¹ V/m²) | η |
| --- | --- | --- | --- |
| Cl1 | 4 | +3.929 ± 0.256 | 0.71 ± 0.05 |
| Cl2 | 4 | -4.709 ± 0.339 | 0.09 ± 0.03 |
| Cl3 | 4 | -3.914 ± 0.410 | 0.23 ± 0.01 |
| Cl4 | 4 | +4.124 ± 0.246 | 0.94 ± 0.02 |
| Cl5 | 4 | -5.036 ± 0.249 | 0.62 ± 0.02 |
| Cl6 | 4 | -4.030 ± 0.396 | 0.31 ± 0.03 |
| Cl7 | 4 | -4.075 ± 0.298 | 0.97 ± 0.01 |
| K1 | 4 | +0.840 ± 0.029 | 0.60 ± 0.03 |

| Site | Nucleus | C_Q (MHz) | Lines with no applied or hyperfine field (MHz) |
| --- | --- | --- | --- |
| Cl1 | ³⁵Cl | -7.76 ± 0.51 | 4.19 |
| Cl2 | ³⁵Cl | +9.30 ± 0.67 | 4.66 |
| Cl3 | ³⁵Cl | +7.73 ± 0.81 | 3.90 |
| Cl4 | ³⁵Cl | -8.15 ± 0.49 | 4.63 |
| Cl5 | ³⁵Cl | +9.95 ± 0.49 | 5.28 |
| Cl6 | ³⁵Cl | +7.96 ± 0.78 | 4.05 |
| Cl7 | ³⁵Cl | +8.05 ± 0.59 | 4.61 |
| K1 | ³⁹K | +1.22 ± 0.04 | 0.65 |

### K2ErBr5, a competing phase

Within 0.02 Å its space group is Pnma, and its cell of 32 atoms has these vectors in Å, which fix x, y and z: a₁ = (0.0000, 0.0000, -8.2733); a₂ = (0.0000, -8.9168, 0.0000); a₃ = (-13.0211, 0.0000, 0.0000). Each atom's number in VASP's tables for this cell (a supercell has its own), its site and its fractional coordinates are:

```
  1 K1    0.43016 0.00757 0.82924
  2 K1    0.56984 0.99243 0.17076
  3 K1    0.93016 0.99243 0.67076
  4 K1    0.56984 0.50757 0.17076
  5 K1    0.06984 0.00757 0.32924
  6 K1    0.43016 0.49243 0.82924
  7 K1    0.06984 0.49243 0.32924
  8 K1    0.93016 0.50757 0.67076
  9 Br1   0.61186 0.75000 0.68402
 10 Br1   0.38814 0.25000 0.31598
 11 Br1   0.11186 0.25000 0.81598
 12 Br1   0.88814 0.75000 0.18402
 13 Br2   0.32856 0.04570 0.56959
 14 Br2   0.67144 0.95430 0.43041
 15 Br2   0.82856 0.95430 0.93041
 16 Br2   0.67144 0.54570 0.43041
 17 Br2   0.17144 0.04570 0.06959
 18 Br2   0.32856 0.45430 0.56959
 19 Br2   0.17144 0.45430 0.06959
 20 Br2   0.82856 0.54570 0.93041
 21 Br3   0.07566 0.75000 0.50847
 22 Br3   0.92434 0.25000 0.49153
 23 Br3   0.57566 0.25000 0.99153
 24 Br3   0.42434 0.75000 0.00847
 25 Br4   0.15122 0.75000 0.79665
 26 Br4   0.84878 0.25000 0.20335
 27 Br4   0.65122 0.25000 0.70335
 28 Br4   0.34878 0.75000 0.29665
 29 Er1   0.42201 0.75000 0.50592
 30 Er1   0.57799 0.25000 0.49408
 31 Er1   0.92201 0.25000 0.99408
 32 Er1   0.07799 0.75000 0.00592
```

| Site | Atoms in the cell | Neighbours (within 1.2 times either atom's nearest, as they are or scaled by covalent radii, with no atom but hydrogen between; a cation among anions lists only those) |
| --- | --- | --- |
| K1 | 8 | 9 Br at 3.25–3.81 Å |
| Br1 | 4 | 1 Er at 2.80 Å; 4 K at 3.33–3.41 Å |
| Br2 | 8 | 2 Er at 2.87–2.92 Å; 3 K at 3.50–3.81 Å |
| Br3 | 4 | 1 Er at 2.87 Å; 4 K at 3.25–3.27 Å |
| Br4 | 4 | 1 Er at 2.79 Å; 4 K at 3.27–3.28 Å |
| Er1 | 4 | 7 Br at 2.79–2.92 Å |

The main run is in r²SCAN, on a 3×3×2 mesh of k-points. Its settings, its last cycles and its gradients are:

```
ENCUT = 600
LASPH = True
EDIFF = 6.4e-06
ISMEAR = 0
SIGMA = 0.03
METAGGA = R2SCAN
LEFG = True

       N       E                     dE             d eps       ncg     rms          rms(c)
DAV:   6    -0.535548202060E+03    0.18311E-03   -0.10830E-03  4880   0.147E-01    0.122E-01
DAV:   7    -0.535548208787E+03   -0.67267E-05   -0.89744E-05  3872   0.564E-02    0.117E-01
DAV:   8    -0.535548204249E+03    0.45378E-05   -0.40048E-06  2112   0.228E-02
   1 F= -.53554820E+03 E0= -.53554820E+03  d E =-.177794E-11

Electric field gradients (V/A^2)
---------------------------------------------------------------------
 ion       V_xx      V_yy      V_zz      V_xy      V_xz      V_yz
---------------------------------------------------------------------
   1       0.164    -5.160     4.996    -0.153    -0.992    -5.039
   2       0.164    -5.160     4.996    -0.153    -0.992    -5.039
   3       0.164    -5.160     4.996    -0.153     0.992     5.039
   4       0.164    -5.160     4.996     0.153    -0.992     5.039
   5       0.164    -5.160     4.996    -0.153     0.992     5.039
   6       0.164    -5.160     4.996     0.153    -0.992     5.039
   7       0.164    -5.160     4.996     0.153     0.992    -5.039
   8       0.164    -5.160     4.996     0.153     0.992    -5.039
   9      35.117   -52.993    17.875    -0.000    65.971    -0.000
  10      35.117   -52.993    17.875    -0.000    65.971     0.000
  11      35.117   -52.993    17.875    -0.000   -65.971     0.000
  12      35.117   -52.993    17.875    -0.000   -65.971    -0.000
  13     -46.149    89.971   -43.822    -0.495   -50.978    28.923
  14     -46.149    89.971   -43.822    -0.495   -50.978    28.923
  15     -46.149    89.971   -43.822    -0.495    50.978   -28.923
  16     -46.149    89.971   -43.822     0.495   -50.978   -28.923
  17     -46.149    89.971   -43.822    -0.495    50.978   -28.923
  18     -46.149    89.971   -43.822     0.495   -50.978   -28.923
  19     -46.149    89.971   -43.822     0.495    50.978    28.923
  20     -46.149    89.971   -43.822     0.495    50.978    28.923
  21     -42.414   -72.010   114.424    -0.000    -6.353     0.000
  22     -42.414   -72.010   114.424    -0.000    -6.353     0.000
  23     -42.414   -72.010   114.424    -0.000     6.353    -0.000
  24     -42.414   -72.010   114.424     0.000     6.353     0.000
  25      83.553   -10.171   -73.381     0.000   -33.745    -0.000
  26      83.553   -10.171   -73.381     0.000   -33.745    -0.000
  27      83.553   -10.171   -73.381    -0.000    33.745    -0.000
  28      83.553   -10.171   -73.381     0.000    33.745     0.000
  29       1.671    11.949   -13.620    -0.000   -47.209    -0.000
  30       1.671    11.949   -13.620     0.000   -47.209    -0.000
  31       1.671    11.949   -13.620     0.000    47.209     0.000
  32       1.671    11.949   -13.620     0.000    47.209     0.000
```

For an error bar it is repeated in LAK, on a 3×3×2 mesh of k-points. Its settings, its last cycles and its gradients are:

```
ENCUT = 600
LASPH = True
EDIFF = 6.4e-06
ISMEAR = 0
SIGMA = 0.03
METAGGA = LAK
LEFG = True

       N       E                     dE             d eps       ncg     rms          rms(c)
DAV:  11     0.496120839653E+03   -0.80326E-05   -0.63633E-06  2112   0.280E-02    0.255E-02
DAV:  12     0.496120854474E+03    0.14821E-04   -0.47862E-06  1992   0.236E-02    0.109E-02
DAV:  13     0.496120850981E+03   -0.34929E-05   -0.43659E-06  1920   0.228E-02
   1 F= 0.49612085E+03 E0= 0.49612085E+03  d E =-.206090E-18

Electric field gradients (V/A^2)
---------------------------------------------------------------------
 ion       V_xx      V_yy      V_zz      V_xy      V_xz      V_yz
---------------------------------------------------------------------
   1       0.154    -5.165     5.011    -0.167    -1.144    -4.894
   2       0.154    -5.165     5.011    -0.167    -1.144    -4.894
   3       0.154    -5.165     5.011    -0.167     1.144     4.894
   4       0.154    -5.165     5.011     0.167    -1.144     4.894
   5       0.154    -5.165     5.011    -0.167     1.144     4.894
   6       0.154    -5.165     5.011     0.167    -1.144     4.894
   7       0.154    -5.165     5.011     0.167     1.144    -4.894
   8       0.154    -5.165     5.011     0.167     1.144    -4.894
   9      32.560   -51.427    18.868    -0.000    64.176    -0.000
  10      32.560   -51.427    18.868    -0.000    64.176     0.000
  11      32.560   -51.427    18.868    -0.000   -64.176     0.000
  12      32.560   -51.427    18.868    -0.000   -64.176    -0.000
  13     -42.855    87.344   -44.489    -0.354   -49.716    26.019
  14     -42.855    87.344   -44.489    -0.354   -49.716    26.019
  15     -42.855    87.344   -44.489    -0.354    49.716   -26.019
  16     -42.855    87.344   -44.489     0.354   -49.716   -26.019
  17     -42.855    87.344   -44.489    -0.354    49.716   -26.019
  18     -42.855    87.344   -44.489     0.354   -49.716   -26.019
  19     -42.855    87.344   -44.489     0.354    49.716    26.019
  20     -42.855    87.344   -44.489     0.354    49.716    26.019
  21     -41.261   -71.342   112.603    -0.000    -4.273    -0.000
  22     -41.261   -71.342   112.603    -0.000    -4.273     0.000
  23     -41.261   -71.342   112.603    -0.000     4.273    -0.000
  24     -41.261   -71.342   112.603     0.000     4.273     0.000
  25      80.304    -7.589   -72.714    -0.000   -33.290    -0.000
  26      80.304    -7.589   -72.714     0.000   -33.290    -0.000
  27      80.304    -7.589   -72.714    -0.000    33.290    -0.000
  28      80.304    -7.589   -72.714     0.000    33.290     0.000
  29       1.029    14.772   -15.801    -0.000   -54.265    -0.000
  30       1.029    14.772   -15.801    -0.000   -54.265     0.000
  31       1.029    14.772   -15.801     0.000    54.265     0.000
  32       1.029    14.772   -15.801     0.000    54.265     0.000
```

At Br3, atom 21 of the table, the tensor's principal values are -42.67, -72.01 and 114.68 V/Å². As 1 V/Å² is 10²⁰ V/m², Vzz = 11.468×10²¹ V/m², and η = |-4.267 − (-7.201)|/11.468 = 0.26. Its coupling is C_Q = eQVzz/h = 0.02418 × (308.7) × (11.468) = 85.602 MHz.

| Site | Atoms | Vzz (10²¹ V/m²) | η |
| --- | --- | --- | --- |
| K1 | 8 | -0.727 ± 0.009 | 0.97 ± 0.01 |
| Br1 | 4 | +9.303 ± 0.277 | 0.14 ± <0.01 |
| Br2 | 8 | -9.812 ± 0.286 | 0.97 ± 0.02 |
| Br3 | 4 | +11.468 ± 0.196 | 0.26 ± 0.01 |
| Br4 | 4 | +9.050 ± 0.327 | 0.78 ± 0.05 |

| Site | Nucleus | C_Q (MHz) | Lines with no applied or hyperfine field (MHz) |
| --- | --- | --- | --- |
| K1 | ³⁹K | -1.06 ± 0.01 | 0.61 |
| Br1 | ⁷⁹Br | +69.4 ± 2.1 | 34.8 |
| Br2 | ⁷⁹Br | -73.2 ± 2.1 | 42.0 |
| Br3 | ⁷⁹Br | +85.6 ± 1.5 | 43.3 |
| Br4 | ⁷⁹Br | +67.6 ± 2.4 | 37.0 |

### Mössbauer parameters from our DFT code

A Mössbauer spectrum senses three things at a nucleus. The electrons' density there moves the centre of the lines, which is the isomer shift. An electric field gradient splits them through the nucleus's quadrupole moment, and a magnetic field splits them through its magnetic moment.

The VASP runs don't give the electrons' total density at a nucleus, so a second plane-wave program, our DFT code, was given the same cell and atomic positions for F1-117, F1-1 and TeBr4. It was set to use r²SCAN and HSE06, a cutoff of 500 eV, Gaussian smearing and no spin–orbit coupling, with the atoms held still. Its PAW datasets are its own defaults, not VASP's, except that Er in F1-117 and F1-1 took a separate kind with the 4f shell frozen in the core. It was given no Hubbard U. HSE06 wasn't run for F1-117 and F1-1, as this study leaves it out where a 4f shell is frozen.

Our DFT code returns values at every nucleus. Those at Te, which this study treats as a Mössbauer element, are listed below, rounded and with the atoms numbered as in VASP's tables. The column 'density' is the electrons' density at the nucleus in e/Å³. The last six columns are the Cartesian components of the electric field gradient in 10²¹ V/m².

```
F1-117, r²SCAN, 3×1×1 k-points, smearing of 0.03 eV
warnings on these values: gradients_without_spin_orbit, cores_frozen_at_nuclei
atom site       density       xx       yy       zz       xy       xz       yz
  47 Te1    1467971.481    8.954   -2.624   -6.330   -4.258    3.999   -7.145
  48 Te2    1467972.449    8.687   -2.659   -6.028    4.072    4.217    6.906
  49 Te3    1467927.929   13.097  -12.885   -0.212    2.794    0.732   16.683
  50 Te4    1467929.729   11.943  -11.967    0.024   -3.082    0.593  -16.256
  51 Te5    1467934.135   -3.353    0.490    2.864   -1.665    7.597   11.349
  52 Te6    1467933.456   -3.043   -1.203    4.246    1.623    7.281  -11.608
```

```
F1-1, r²SCAN, 3×1×1 k-points, smearing of 0.03 eV
warnings on these values: gradients_without_spin_orbit, cores_frozen_at_nuclei
atom site       density       xx       yy       zz       xy       xz       yz
  47 Te1    1467971.655    8.855   -2.791   -6.064    4.393    3.916    7.093
  48 Te2    1467971.643    8.882   -2.939   -5.943   -4.171    4.092   -7.070
  49 Te3    1467929.290   12.108  -11.702   -0.406   -3.342    0.469  -16.290
  50 Te4    1467929.157   12.126  -11.785   -0.341    3.322    0.480   16.326
  51 Te5    1467933.851   -3.371    0.104    3.267    1.735    7.733  -12.015
  52 Te6    1467934.252   -3.481    0.150    3.331   -1.750    7.645   11.992
```

```
TeBr4, r²SCAN, 2×2×2 k-points, smearing of 0.03 eV
warnings on these values: gradients_without_spin_orbit
atom site       density       xx       yy       zz       xy       xz       yz
  33 Te1    1467954.320   -5.628    7.239   -1.611    0.000  -10.165    0.000
  34 Te1    1467954.320    7.239   -5.628   -1.611    0.000    0.000  -10.165
  35 Te1    1467954.320    7.239   -5.628   -1.611    0.000    0.000  -10.165
  36 Te1    1467954.320   -5.628    7.239   -1.611    0.000   10.165    0.000
  37 Te1    1467954.320    7.239   -5.628   -1.611    0.000    0.000   10.165
  38 Te1    1467954.320   -5.628    7.239   -1.611    0.000  -10.165    0.000
  39 Te1    1467954.320   -5.628    7.239   -1.611    0.000   10.165    0.000
  40 Te1    1467954.320    7.239   -5.628   -1.611    0.000    0.000   10.165

TeBr4, HSE06, 2×2×2 k-points, smearing of 0.03 eV
warnings on these values: gradients_without_spin_orbit
atom site       density       xx       yy       zz       xy       xz       yz
  33 Te1    1466553.838   -6.359    8.239   -1.880    0.000  -11.689    0.000
  34 Te1    1466553.838    8.239   -6.359   -1.880    0.000    0.000  -11.689
  35 Te1    1466553.838    8.239   -6.359   -1.880    0.000    0.000  -11.689
  36 Te1    1466553.838   -6.359    8.239   -1.880    0.000   11.689    0.000
  37 Te1    1466553.838    8.239   -6.359   -1.880    0.000    0.000   11.689
  38 Te1    1466553.838   -6.359    8.239   -1.880    0.000  -11.689    0.000
  39 Te1    1466553.838   -6.359    8.239   -1.880    0.000   11.689    0.000
  40 Te1    1466553.838    8.239   -6.359   -1.880    0.000    0.000   11.689
```

The warning gradients_without_spin_orbit means that spin–orbit coupling, which was left out, can change the field gradients at and near heavy atoms. The warning cores_frozen_at_nuclei means that some atoms' cores were frozen, which can move their field gradients.

Where a site has several atoms, its value is their mean. Where r²SCAN gives a and HSE06 gives b, the result is (a + b)/2 ± |a − b|/2. That ± shows how much the choice of functional matters. It leaves out any error that both runs share, such as from the structure or from the atoms' vibrations. A value that rests on one functional names it and has no ±, which doesn't make it more certain.

The isomer shift between two sites of one isotope is δ = α Δρ, where Δρ is the difference between the electrons' densities at their nuclei. The factor α depends on how the nucleus's size changes when it is excited, and can have either sign. These runs don't give α, so no shift is stated in mm/s, and whether a spectrometer would resolve two sites is left open. The ratios between one element's differences in density are still those between its differences in isomer shift. A measured line also moves with the atoms' vibrations (the second-order Doppler shift), which isn't included.

Nearly all of the density at a nucleus comes from the innermost shells, which bonding hardly changes, and its total depends on the functional. So a difference is only taken within one functional, from a calculated site that serves as the element's zero. The zero for Te is Te1 of TeBr4. There r²SCAN's total minus HSE06's is 1467954.320 − 1466553.838 = +1400.482 e/Å³.

| Phase | Site | Atoms | r²SCAN | HSE06 | Density difference Δρ (e/Å³) |
| --- | --- | --- | --- | --- | --- |
| F1-117 | Te1 | 1 | 1467971.481 − 1467954.320 = +17.161 | none | +17.16 (r²SCAN) |
| F1-117 | Te2 | 1 | 1467972.449 − 1467954.320 = +18.129 | none | +18.13 (r²SCAN) |
| F1-117 | Te3 | 1 | 1467927.929 − 1467954.320 = -26.391 | none | -26.39 (r²SCAN) |
| F1-117 | Te4 | 1 | 1467929.729 − 1467954.320 = -24.591 | none | -24.59 (r²SCAN) |
| F1-117 | Te5 | 1 | 1467934.135 − 1467954.320 = -20.185 | none | -20.18 (r²SCAN) |
| F1-117 | Te6 | 1 | 1467933.456 − 1467954.320 = -20.864 | none | -20.86 (r²SCAN) |
| F1-1 | Te1 | 1 | 1467971.655 − 1467954.320 = +17.335 | none | +17.34 (r²SCAN) |
| F1-1 | Te2 | 1 | 1467971.643 − 1467954.320 = +17.323 | none | +17.32 (r²SCAN) |
| F1-1 | Te3 | 1 | 1467929.290 − 1467954.320 = -25.030 | none | -25.03 (r²SCAN) |
| F1-1 | Te4 | 1 | 1467929.157 − 1467954.320 = -25.163 | none | -25.16 (r²SCAN) |
| F1-1 | Te5 | 1 | 1467933.851 − 1467954.320 = -20.469 | none | -20.47 (r²SCAN) |
| F1-1 | Te6 | 1 | 1467934.252 − 1467954.320 = -20.068 | none | -20.07 (r²SCAN) |
| TeBr4 | Te1 | 8 | 1467954.320 − 1467954.320 = +0.000 | 1466553.838 − 1466553.838 = +0.000 | 0 (by definition) |

Among the sites of Te in F1-117, Te2 and Te3 lie farthest apart in density, and so in isomer shift. Their difference is 1467972.449 − 1467927.929 = +44.520 e/Å³ in r²SCAN. Between F1-117 and a competing phase, the two sites of Te in the table that an isomer shift would separate least are Te1 of F1-117 and Te1 of TeBr4. Their difference is 1467971.481 − 1467954.320 = +17.161 e/Å³ in r²SCAN. Among the sites of Te in F1-1, Te1 and Te4 lie farthest apart in density, and so in isomer shift. Their difference is 1467971.655 − 1467929.157 = +42.498 e/Å³ in r²SCAN. Between F1-1 and a competing phase, the two sites of Te in the table that an isomer shift would separate least are Te2 of F1-1 and Te1 of TeBr4. Their difference is 1467971.643 − 1467954.320 = +17.323 e/Å³ in r²SCAN.

The field gradient sets the quadrupole splitting, and our DFT code's is a second program's value to set beside VASP's. Each atom's tensor above is diagonalised by itself, and the site's eigenvalues are named so that |Vzz| ≥ |Vyy| ≥ |Vxx|. The asymmetry is η = (Vxx − Vyy)/Vzz. The eigenvalues are in 10²¹ V/m².

| Phase | Site | Functional | Vxx | Vyy | Vzz | η |
| --- | --- | --- | --- | --- | --- | --- |
| F1-117 | Te1 | r²SCAN | -0.618 | -11.875 | +12.493 | (-0.618 − (-11.875))/12.493 = 0.901 |
| F1-117 | Te2 | r²SCAN | -0.776 | -11.488 | +12.264 | (-0.776 − (-11.488))/12.264 = 0.873 |
| F1-117 | Te3 | r²SCAN | +9.862 | +14.627 | -24.489 | (9.862 − 14.627)/(-24.489) = 0.195 |
| F1-117 | Te4 | r²SCAN | +9.444 | +13.990 | -23.434 | (9.444 − 13.990)/(-23.434) = 0.194 |
| F1-117 | Te5 | r²SCAN | -0.522 | -13.842 | +14.366 | (-0.522 − (-13.842))/14.366 = 0.927 |
| F1-117 | Te6 | r²SCAN | -1.000 | -13.783 | +14.783 | (-1.000 − (-13.783))/14.783 = 0.865 |
| F1-1 | Te1 | r²SCAN | -0.742 | -11.713 | +12.455 | (-0.742 − (-11.713))/12.455 = 0.881 |
| F1-1 | Te2 | r²SCAN | -0.725 | -11.686 | +12.410 | (-0.725 − (-11.686))/12.410 = 0.883 |
| F1-1 | Te3 | r²SCAN | +9.355 | +14.110 | -23.465 | (9.355 − 14.110)/(-23.465) = 0.203 |
| F1-1 | Te4 | r²SCAN | +9.397 | +14.132 | -23.529 | (9.397 − 14.132)/(-23.529) = 0.201 |
| F1-1 | Te5 | r²SCAN | -0.675 | -14.422 | +15.097 | (-0.675 − (-14.422))/15.097 = 0.911 |
| F1-1 | Te6 | r²SCAN | -0.735 | -14.348 | +15.082 | (-0.735 − (-14.348))/15.082 = 0.903 |
| TeBr4 | Te1 | r²SCAN | +6.742 | +7.239 | -13.981 | (6.742 − 7.239)/(-13.981) = 0.036 |
| TeBr4 | Te1 | HSE06 | +7.782 | +8.239 | -16.021 | (7.782 − 8.239)/(-16.021) = 0.029 |

Taken together, the runs give these gradients.

| Phase | Site | Atoms | Vzz (10²¹ V/m²) | η |
| --- | --- | --- | --- | --- |
| F1-117 | Te1 | 1 | +12.49 (r²SCAN) | 0.90 (r²SCAN) |
| F1-117 | Te2 | 1 | +12.26 (r²SCAN) | 0.87 (r²SCAN) |
| F1-117 | Te3 | 1 | -24.49 (r²SCAN) | 0.20 (r²SCAN) |
| F1-117 | Te4 | 1 | -23.43 (r²SCAN) | 0.19 (r²SCAN) |
| F1-117 | Te5 | 1 | +14.37 (r²SCAN) | 0.93 (r²SCAN) |
| F1-117 | Te6 | 1 | +14.78 (r²SCAN) | 0.86 (r²SCAN) |
| F1-1 | Te1 | 1 | +12.46 (r²SCAN) | 0.88 (r²SCAN) |
| F1-1 | Te2 | 1 | +12.41 (r²SCAN) | 0.88 (r²SCAN) |
| F1-1 | Te3 | 1 | -23.46 (r²SCAN) | 0.20 (r²SCAN) |
| F1-1 | Te4 | 1 | -23.53 (r²SCAN) | 0.20 (r²SCAN) |
| F1-1 | Te5 | 1 | +15.10 (r²SCAN) | 0.91 (r²SCAN) |
| F1-1 | Te6 | 1 | +15.08 (r²SCAN) | 0.90 (r²SCAN) |
| TeBr4 | Te1 | 8 | -15.00 ± 1.02 | 0.03 ± <0.01 |

The DFT code runs printed above had no spin, so they give no magnetic field at a nucleus.

### Pictures

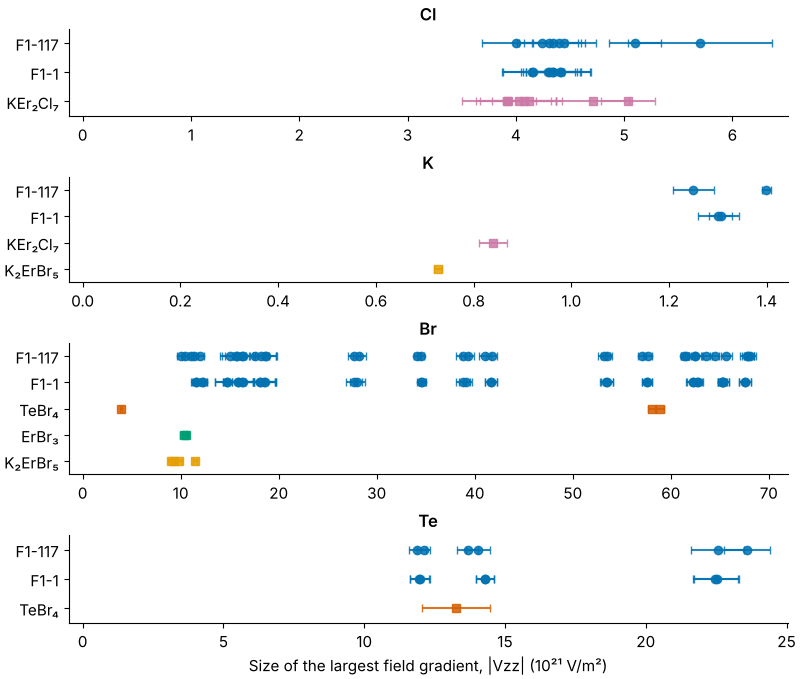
The size of the largest principal field gradient, |Vzz|, at each site of KEr3Te3Br18Cl4 (F1), as circles, and of its competing phases, as squares, in VASP's r²SCAN. A bar is the change to LAK. Each element has its own scale.

Each is the whole time from the start to the converged result. Like runs can differ several times over from one machine to another.

```
Our DFT code, r²SCAN, densities at the nuclei, KEr3Te3Br18Cl4 (F1-117), 58 atoms, 500 eV, 3×1×1 k-points: 0.57 min on 16 virtual CPU cores (Intel(R) Xeon(R) Processor)
Our DFT code, r²SCAN, densities at the nuclei, KEr3Te3Br18Cl4 (F1-1), 58 atoms, 500 eV, 3×1×1 k-points: 0.47 min on 16 virtual CPU cores (Intel(R) Xeon(R) Processor)
Our DFT code, r²SCAN, densities at the nuclei, TeBr4, 40 atoms, 500 eV, 2×2×2 k-points: 0.18 min on 16 virtual CPU cores (Intel(R) Xeon(R) Processor)
Our DFT code, HSE06, densities at the nuclei, TeBr4, 40 atoms, 500 eV, 2×2×2 k-points: 3.4 min on 16 virtual CPU cores (Intel(R) Xeon(R) Processor @ 2.30GHz)
```

Further known sources of error: the PAW files or their frozen cores.

## Valence photoemission of KEr3Te3Br18Cl4, polymorph F1

An X-ray ejects a valence electron from close to a nucleus, where its orbital is much as in the free atom. So the spectrum is the density of filled states, with each element's s, p, d and f parts weighted by that atomic shell's cross-section: I(E) = Σ (σ/s) × D(E), with s the share that is explained below. The weights fall at different rates as the photons harden, so two photon energies tell the orbitals apart.

The states are from r²SCAN, at a cutoff of 500 eV, on the structure that r²SCAN+rVV10 relaxed, and are repeated in LAK, a meta-GGA of another design, for an error bar. Their energies are Kohn–Sham levels, which put localised bands at too small a binding energy. Spin–orbit splitting, satellites, lifetimes and the angle of emission are left out. Spectra are broadened to 0.6 eV at half height.

A cross-section is for a whole electron, while D(E) counts only the part of each state that lies inside the atoms' spheres. So each cross-section is divided by the share of the free atom's orbital that lies inside the same sphere. That is rough where the share is small, as for a cation's empty outer shells.

Nothing bound by more than 34 eV is shown. The line of Er 4f is missing too, since that shell is frozen, though it would lie among these bands and could be the tallest.

Orderings of polymorph F1: F1-117, P1, 58 atoms, standing for orderings with 59% of the polymorph's weight at 300 K; F1-1, P1, 58 atoms, standing for orderings with 34% of the polymorph's weight at 300 K. Within 0.1 Å F1-1 has the symmetry Cc, so small splittings between sites which that makes alike may be left over from the relaxation. The 4f shell of Er is frozen in the core, without spin.

For reference, TeBr4, ErBr3, KEr2Cl7 and K2ErBr5 are relaxed in the same way and put through the same calculation. They made up the lowest mixture of competing phases at 0 K in the learned potential of the structure search. DFT may favour another mixture, so a sample that split could hold other phases, with other spectra.

The cross-sections are calculated for free atoms in their ground configurations, in the Hartree–Fock–Slater model, without relativity. For each electron of a shell l they are σ = (4π²αω/3)[l R(l − 1)² + (l + 1) R(l + 1)²]/(2l + 1), with R the radial dipole integral to the continuum. Each orbital is given the cross-section of the element's outermost shell of that kind. Where the filled s or p shell beneath is in the valence too, states within 6 eV of that deep band's peak are given the deep shell's cross-section instead. A d or f part with no such shell in the valence is mostly the neighbours' tails, and gets no weight.

| Shell | Level in the free atom (eV) | Barns per electron at 1.5 keV | Barns per electron at 6 keV | Radius set for the sphere (Å) | Share inside it |
| --- | --- | --- | --- | --- | --- |
| Cl 3s | -24.7 | 1230 | 44.4 | 1.1 | 0.851 |
| Cl 3p | -12.3 | 378 | 3.89 | 1.1 | 0.719 |
| K 4s | -4.2 | 92.7 | 3.65 | 1.45 | 0.0918 |
| K 3s | -40.2 | 1890 | 75.2 | 1.45 | 0.992 |
| K 4p | -2.7 | 19.1 | 0.226 | 1.45 | 0.0236 |
| K 3p | -23.6 | 799 | 9.34 | 1.45 | 0.975 |
| Br 4s | -23.4 | 1240 | 75.1 | 1.2 | 0.854 |
| Br 4p | -11.2 | 868 | 23.5 | 1.2 | 0.684 |
| Te 5s | -17.2 | 856 | 59 | 1.38 | 0.789 |
| Te 5p | -8.6 | 640 | 29.5 | 1.38 | 0.585 |
| Er 6s | -5.1 | 170 | 12.6 | 1.45 | 0.146 |
| Er 6p | -2.9 | 71.7 | 4.4 | 1.45 | 0.0349 |
| Er 5p | -29.9 | 1940 | 119 | 1.45 | 0.973 |
| Er 5d | -4.1 | 707 | 18.3 | 1.45 | 0.619 |
| K 3d | -1.8 | 2.96 | 0.00784 | 1.45 | 0.185 |

### KEr3Te3Br18Cl4, polymorph F1, ordering F1-117

In r²SCAN, on a 4×2×2 mesh, the highest filled level is at -0.1255 eV. The settings and the last cycles are below, and then, as a sample of VASP's projections, those of the highest filled band at the first k-point. The atoms are 8 Cl, 2 K, 36 Br, 6 Te, 6 Er, in that order.

```
ENCUT = 500
ISMEAR = 0
SIGMA = 0.03
METAGGA = R2SCAN
LORBIT = 1
RWIGS = 1.1 1.45 1.2 1.38 1.45

       N       E                     dE             d eps       ncg     rms          rms(c)
DAV:  10    -0.973823481173E+03    0.32612E-03   -0.77289E-04  9448   0.923E-02    0.391E-01
DAV:  11    -0.973823439144E+03    0.42029E-04   -0.22505E-04  5872   0.618E-02
   1 F= -.97382344E+03 E0= -.97382344E+03  d E =-.198764E-30

band   208 # energy   -0.17024803 # occ.  2.00000000
ion      s     py     pz     px    dxy    dyz    dz2    dxz  x2-y2    tot
    1  0.000  0.000  0.000  0.000  0.000  0.000  0.000  0.000  0.000  0.000
    2  0.000  0.001  0.000  0.000  0.000  0.000  0.000  0.000  0.000  0.001
    3  0.000  0.001  0.000  0.000  0.000  0.000  0.000  0.000  0.000  0.001
    4  0.000  0.000  0.000  0.000  0.000  0.000  0.000  0.000  0.000  0.001
    5  0.000  0.000  0.000  0.000  0.000  0.000  0.000  0.000  0.000  0.000
    6  0.000  0.000  0.000  0.000  0.000  0.000  0.000  0.000  0.000  0.000
    7  0.000  0.000  0.000  0.000  0.000  0.000  0.000  0.000  0.000  0.000
    8  0.000  0.000  0.000  0.000  0.000  0.000  0.000  0.000  0.000  0.001
    9  0.000  0.000  0.000  0.000  0.000  0.000  0.000  0.000  0.000  0.000
   10  0.000  0.000  0.000  0.000  0.000  0.000  0.000  0.000  0.000  0.000
   11  0.000  0.000  0.000  0.000  0.000  0.000  0.000  0.000  0.000  0.000
   12  0.000  0.003  0.000  0.000  0.000  0.000  0.000  0.000  0.000  0.003
   13  0.000  0.001  0.001  0.001  0.000  0.000  0.000  0.000  0.000  0.002
   14  0.000  0.002  0.000  0.000  0.000  0.000  0.000  0.000  0.000  0.002
   15  0.000  0.000  0.000  0.000  0.000  0.000  0.000  0.000  0.000  0.001
   16  0.000  0.001  0.000  0.001  0.000  0.000  0.000  0.000  0.000  0.002
   17  0.000  0.001  0.000  0.000  0.000  0.000  0.000  0.000  0.000  0.001
   18  0.000  0.000  0.000  0.000  0.000  0.000  0.000  0.000  0.000  0.001
   19  0.000  0.000  0.000  0.000  0.000  0.000  0.000  0.000  0.000  0.001
   20  0.000  0.001  0.001  0.000  0.000  0.000  0.000  0.000  0.000  0.002
   21  0.000  0.001  0.001  0.000  0.000  0.000  0.000  0.000  0.000  0.003
   22  0.000  0.000  0.001  0.001  0.000  0.000  0.000  0.000  0.000  0.002
   23  0.000  0.016  0.000  0.000  0.000  0.000  0.000  0.000  0.000  0.017
   24  0.000  0.005  0.000  0.000  0.000  0.000  0.000  0.000  0.000  0.005
   25  0.000  0.002  0.004  0.000  0.000  0.000  0.000  0.000  0.000  0.007
   26  0.000  0.047  0.002  0.000  0.000  0.000  0.000  0.000  0.000  0.049
   27  0.000  0.184  0.005  0.004  0.000  0.000  0.000  0.000  0.000  0.193
   28  0.000  0.002  0.015  0.000  0.000  0.000  0.000  0.000  0.000  0.018
   29  0.000  0.001  0.022  0.000  0.000  0.000  0.000  0.000  0.000  0.023
   30  0.000  0.000  0.010  0.000  0.000  0.000  0.000  0.000  0.000  0.010
   31  0.000  0.000  0.000  0.000  0.000  0.000  0.000  0.000  0.000  0.001
   32  0.000  0.000  0.000  0.000  0.000  0.000  0.000  0.000  0.000  0.000
   33  0.000  0.002  0.002  0.001  0.000  0.000  0.000  0.000  0.000  0.005
   34  0.000  0.009  0.003  0.009  0.000  0.000  0.000  0.000  0.000  0.021
   35  0.000  0.029  0.005  0.121  0.000  0.000  0.000  0.000  0.000  0.156
   36  0.000  0.005  0.000  0.036  0.000  0.000  0.000  0.000  0.000  0.040
   37  0.000  0.001  0.002  0.003  0.000  0.000  0.000  0.000  0.000  0.006
   38  0.000  0.002  0.000  0.010  0.000  0.000  0.000  0.000  0.000  0.012
   39  0.000  0.001  0.001  0.000  0.000  0.000  0.000  0.000  0.000  0.003
   40  0.000  0.000  0.000  0.000  0.000  0.000  0.000  0.000  0.000  0.000
   41  0.000  0.000  0.001  0.000  0.000  0.000  0.000  0.000  0.000  0.001
   42  0.000  0.001  0.001  0.000  0.000  0.000  0.000  0.000  0.000  0.002
   43  0.000  0.000  0.001  0.000  0.000  0.000  0.000  0.000  0.000  0.002
   44  0.000  0.001  0.000  0.001  0.000  0.000  0.000  0.000  0.000  0.002
   45  0.000  0.001  0.000  0.000  0.000  0.000  0.000  0.000  0.000  0.001
   46  0.000  0.000  0.000  0.000  0.000  0.000  0.000  0.000  0.000  0.000
   47  0.000  0.000  0.000  0.000  0.000  0.000  0.000  0.000  0.000  0.001
   48  0.000  0.000  0.000  0.000  0.000  0.000  0.000  0.000  0.000  0.000
   49  0.001  0.000  0.001  0.000  0.000  0.000  0.000  0.000  0.000  0.002
   50  0.001  0.000  0.001  0.000  0.000  0.000  0.000  0.000  0.000  0.001
   51  0.008  0.001  0.000  0.001  0.000  0.000  0.000  0.000  0.000  0.010
   52  0.024  0.001  0.001  0.002  0.001  0.000  0.000  0.000  0.000  0.029
   53  0.000  0.000  0.000  0.000  0.000  0.000  0.000  0.000  0.000  0.000
   54  0.000  0.000  0.000  0.000  0.000  0.000  0.000  0.000  0.000  0.000
   55  0.000  0.000  0.000  0.000  0.000  0.000  0.000  0.000  0.000  0.000
   56  0.000  0.000  0.000  0.000  0.000  0.000  0.000  0.000  0.000  0.000
   57  0.000  0.000  0.000  0.000  0.000  0.000  0.000  0.000  0.000  0.000
   58  0.000  0.000  0.000  0.000  0.000  0.000  0.000  0.000  0.000  0.000
tot    0.036  0.325  0.086  0.192  0.002  0.000  0.001  0.001  0.001  0.643
```

In LAK, on a 4×2×2 mesh, the highest filled level is at -0.0410 eV. The settings and the last cycles are below, and then, as a sample of VASP's projections, those of the highest filled band at the first k-point. The atoms are 8 Cl, 2 K, 36 Br, 6 Te, 6 Er, in that order.

```
ENCUT = 500
ISMEAR = 0
SIGMA = 0.03
METAGGA = LAK
LORBIT = 1
RWIGS = 1.1 1.45 1.2 1.38 1.45

       N       E                     dE             d eps       ncg     rms          rms(c)
DAV:   7     0.106695630473E+04   -0.15227E-03   -0.79382E-04  9952   0.100E-01    0.298E-01
DAV:   8     0.106695632131E+04    0.16581E-04   -0.27656E-04  6200   0.656E-02
   1 F= 0.10669563E+04 E0= 0.10669563E+04  d E =-.101936E-19

band   208 # energy   -0.07857791 # occ.  2.00000000
ion      s     py     pz     px    dxy    dyz    dz2    dxz  x2-y2    tot
    1  0.000  0.000  0.000  0.000  0.000  0.000  0.000  0.000  0.000  0.000
    2  0.000  0.000  0.000  0.000  0.000  0.000  0.000  0.000  0.000  0.001
    3  0.000  0.000  0.000  0.000  0.000  0.000  0.000  0.000  0.000  0.001
    4  0.000  0.000  0.000  0.000  0.000  0.000  0.000  0.000  0.000  0.001
    5  0.000  0.000  0.000  0.000  0.000  0.000  0.000  0.000  0.000  0.000
    6  0.000  0.000  0.000  0.000  0.000  0.000  0.000  0.000  0.000  0.000
    7  0.000  0.000  0.000  0.000  0.000  0.000  0.000  0.000  0.000  0.000
    8  0.000  0.000  0.000  0.000  0.000  0.000  0.000  0.000  0.000  0.001
    9  0.000  0.000  0.000  0.000  0.000  0.000  0.000  0.000  0.000  0.000
   10  0.000  0.000  0.000  0.000  0.000  0.000  0.000  0.000  0.000  0.000
   11  0.000  0.000  0.000  0.000  0.000  0.000  0.000  0.000  0.000  0.000
   12  0.000  0.001  0.000  0.000  0.000  0.000  0.000  0.000  0.000  0.001
   13  0.000  0.001  0.001  0.001  0.000  0.000  0.000  0.000  0.000  0.002
   14  0.000  0.002  0.000  0.000  0.000  0.000  0.000  0.000  0.000  0.002
   15  0.000  0.001  0.000  0.000  0.000  0.000  0.000  0.000  0.000  0.001
   16  0.000  0.002  0.000  0.001  0.000  0.000  0.000  0.000  0.000  0.003
   17  0.000  0.001  0.000  0.000  0.000  0.000  0.000  0.000  0.000  0.001
   18  0.000  0.000  0.001  0.000  0.000  0.000  0.000  0.000  0.000  0.001
   19  0.000  0.000  0.000  0.000  0.000  0.000  0.000  0.000  0.000  0.001
   20  0.000  0.001  0.001  0.000  0.000  0.000  0.000  0.000  0.000  0.003
   21  0.000  0.001  0.002  0.001  0.000  0.000  0.000  0.000  0.000  0.003
   22  0.000  0.000  0.002  0.001  0.000  0.000  0.000  0.000  0.000  0.003
   23  0.000  0.012  0.000  0.000  0.000  0.000  0.000  0.000  0.000  0.012
   24  0.000  0.007  0.000  0.000  0.000  0.000  0.000  0.000  0.000  0.007
   25  0.000  0.004  0.007  0.001  0.000  0.000  0.000  0.000  0.000  0.012
   26  0.000  0.066  0.004  0.002  0.000  0.000  0.000  0.000  0.000  0.072
   27  0.000  0.136  0.005  0.001  0.000  0.000  0.000  0.000  0.000  0.142
   28  0.000  0.004  0.014  0.001  0.000  0.000  0.000  0.000  0.000  0.019
   29  0.000  0.001  0.034  0.000  0.000  0.000  0.000  0.000  0.000  0.035
   30  0.000  0.000  0.021  0.000  0.000  0.000  0.000  0.000  0.000  0.021
   31  0.000  0.000  0.000  0.001  0.000  0.000  0.000  0.000  0.000  0.001
   32  0.000  0.000  0.000  0.000  0.000  0.000  0.000  0.000  0.000  0.001
   33  0.000  0.003  0.003  0.000  0.000  0.000  0.000  0.000  0.000  0.006
   34  0.000  0.008  0.003  0.001  0.000  0.000  0.000  0.000  0.000  0.012
   35  0.000  0.011  0.001  0.110  0.000  0.000  0.000  0.000  0.000  0.122
   36  0.000  0.003  0.000  0.057  0.000  0.000  0.000  0.000  0.000  0.061
   37  0.000  0.001  0.001  0.005  0.000  0.000  0.000  0.000  0.000  0.007
   38  0.000  0.001  0.000  0.008  0.000  0.000  0.000  0.000  0.000  0.009
   39  0.000  0.001  0.002  0.000  0.000  0.000  0.000  0.000  0.000  0.003
   40  0.000  0.000  0.001  0.000  0.000  0.000  0.000  0.000  0.000  0.001
   41  0.000  0.000  0.001  0.000  0.000  0.000  0.000  0.000  0.000  0.002
   42  0.000  0.001  0.002  0.000  0.000  0.000  0.000  0.000  0.000  0.003
   43  0.000  0.000  0.001  0.000  0.000  0.000  0.000  0.000  0.000  0.002
   44  0.000  0.001  0.001  0.001  0.000  0.000  0.000  0.000  0.000  0.002
   45  0.000  0.000  0.000  0.000  0.000  0.000  0.000  0.000  0.000  0.001
   46  0.000  0.000  0.000  0.000  0.000  0.000  0.000  0.000  0.000  0.000
   47  0.001  0.000  0.000  0.000  0.000  0.000  0.000  0.000  0.000  0.001
   48  0.000  0.000  0.000  0.000  0.000  0.000  0.000  0.000  0.000  0.000
   49  0.001  0.000  0.002  0.000  0.000  0.000  0.000  0.000  0.000  0.003
   50  0.001  0.000  0.001  0.000  0.000  0.000  0.000  0.000  0.000  0.002
   51  0.016  0.002  0.001  0.001  0.001  0.000  0.000  0.000  0.000  0.021
   52  0.028  0.003  0.002  0.002  0.002  0.000  0.000  0.000  0.000  0.037
   53  0.000  0.000  0.000  0.000  0.000  0.000  0.000  0.000  0.000  0.000
   54  0.000  0.000  0.000  0.000  0.000  0.000  0.000  0.000  0.000  0.000
   55  0.000  0.000  0.000  0.000  0.000  0.000  0.000  0.000  0.000  0.000
   56  0.000  0.000  0.000  0.000  0.000  0.000  0.000  0.000  0.000  0.000
   57  0.000  0.000  0.000  0.000  0.000  0.000  0.000  0.000  0.000  0.000
   58  0.000  0.000  0.000  0.000  0.000  0.000  0.000  0.000  0.000  0.000
tot    0.050  0.278  0.117  0.196  0.003  0.000  0.001  0.001  0.001  0.647
```

The filled states of r²SCAN, per eV and atom, summed from VASP's projections with a Gaussian of standard deviation 0.15 eV, and the two spectra in barns per eV and atom, are below. Rows with next to no filled states are left out.

| Binding energy (eV) | Cl s | Cl p | K s | K p | Br s | Br p | Te s | Te p | Te d | Er s | Er p | Er d | At 1.5 keV | At 6 keV |
| --- | --- | --- | --- | --- | --- | --- | --- | --- | --- | --- | --- | --- | --- | --- |
| -0.4 | 0.000 | 0.000 | 0.000 | 0.000 | 0.000 | 0.001 | 0.000 | 0.000 | 0.000 | 0.000 | 0.000 | 0.000 | 24.1 | 0.695 |
| -0.2 | 0.000 | 0.000 | 0.000 | 0.000 | 0.000 | 0.029 | 0.001 | 0.000 | 0.000 | 0.000 | 0.000 | 0.000 | 92.6 | 2.67 |
| 0.0 | 0.000 | 0.001 | 0.000 | 0.000 | 0.000 | 0.143 | 0.006 | 0.002 | 0.001 | 0.000 | 0.000 | 0.000 | 241 | 6.9 |
| 0.2 | 0.000 | 0.005 | 0.000 | 0.000 | 0.000 | 0.333 | 0.014 | 0.005 | 0.002 | 0.000 | 0.000 | 0.001 | 461 | 13.1 |
| 0.4 | 0.000 | 0.014 | 0.000 | 0.000 | 0.000 | 0.550 | 0.021 | 0.007 | 0.002 | 0.000 | 0.000 | 0.002 | 697 | 19.6 |
| 0.6 | 0.000 | 0.027 | 0.000 | 0.001 | 0.001 | 0.688 | 0.015 | 0.006 | 0.002 | 0.000 | 0.001 | 0.004 | 891 | 24.7 |
| 0.8 | 0.000 | 0.047 | 0.000 | 0.001 | 0.001 | 0.801 | 0.007 | 0.004 | 0.003 | 0.000 | 0.002 | 0.005 | 1020 | 27.9 |
| 1.0 | 0.000 | 0.072 | 0.000 | 0.001 | 0.001 | 0.840 | 0.004 | 0.005 | 0.005 | 0.000 | 0.002 | 0.007 | 1080 | 29.2 |
| 1.2 | 0.000 | 0.093 | 0.000 | 0.001 | 0.002 | 0.786 | 0.003 | 0.005 | 0.006 | 0.000 | 0.004 | 0.008 | 1070 | 28.9 |
| 1.4 | 0.000 | 0.119 | 0.000 | 0.001 | 0.002 | 0.746 | 0.003 | 0.006 | 0.007 | 0.000 | 0.006 | 0.010 | 1040 | 27.8 |
| 1.6 | 0.000 | 0.155 | 0.000 | 0.001 | 0.002 | 0.689 | 0.003 | 0.007 | 0.007 | 0.001 | 0.007 | 0.011 | 989 | 26.3 |
| 1.8 | 0.001 | 0.180 | 0.000 | 0.001 | 0.003 | 0.618 | 0.002 | 0.006 | 0.007 | 0.001 | 0.008 | 0.015 | 928 | 24.5 |
| 2.0 | 0.001 | 0.183 | 0.000 | 0.001 | 0.003 | 0.569 | 0.002 | 0.006 | 0.007 | 0.001 | 0.007 | 0.021 | 856 | 22.5 |
| 2.2 | 0.001 | 0.165 | 0.000 | 0.001 | 0.003 | 0.491 | 0.002 | 0.006 | 0.006 | 0.002 | 0.006 | 0.027 | 768 | 20.1 |
| 2.4 | 0.001 | 0.154 | 0.000 | 0.000 | 0.002 | 0.418 | 0.001 | 0.005 | 0.005 | 0.002 | 0.006 | 0.031 | 672 | 17.6 |
| 2.6 | 0.001 | 0.148 | 0.000 | 0.000 | 0.002 | 0.350 | 0.001 | 0.004 | 0.004 | 0.002 | 0.008 | 0.033 | 565 | 14.6 |
| 2.8 | 0.001 | 0.183 | 0.000 | 0.000 | 0.001 | 0.217 | 0.000 | 0.003 | 0.002 | 0.001 | 0.008 | 0.031 | 446 | 11.2 |
| 3.0 | 0.001 | 0.242 | 0.000 | 0.000 | 0.001 | 0.102 | 0.000 | 0.003 | 0.001 | 0.002 | 0.008 | 0.033 | 338 | 8.16 |
| 3.2 | 0.001 | 0.196 | 0.000 | 0.000 | 0.002 | 0.068 | 0.000 | 0.002 | 0.000 | 0.006 | 0.005 | 0.026 | 263 | 6.39 |
| 3.4 | 0.002 | 0.126 | 0.000 | 0.000 | 0.003 | 0.081 | 0.000 | 0.003 | 0.000 | 0.015 | 0.002 | 0.012 | 219 | 5.72 |
| 3.6 | 0.002 | 0.117 | 0.000 | 0.000 | 0.002 | 0.062 | 0.000 | 0.006 | 0.000 | 0.016 | 0.001 | 0.007 | 198 | 5.75 |
| 3.8 | 0.001 | 0.066 | 0.000 | 0.000 | 0.003 | 0.060 | 0.002 | 0.034 | 0.000 | 0.008 | 0.000 | 0.003 | 215 | 6.93 |
| 4.0 | 0.000 | 0.022 | 0.000 | 0.000 | 0.007 | 0.125 | 0.004 | 0.092 | 0.001 | 0.002 | 0.000 | 0.001 | 269 | 9.28 |
| 4.2 | 0.000 | 0.008 | 0.000 | 0.000 | 0.009 | 0.139 | 0.003 | 0.099 | 0.001 | 0.001 | 0.000 | 0.001 | 341 | 12 |
| 4.4 | 0.000 | 0.005 | 0.000 | 0.000 | 0.014 | 0.202 | 0.001 | 0.136 | 0.002 | 0.000 | 0.000 | 0.001 | 423 | 14.9 |
| 4.6 | 0.000 | 0.006 | 0.000 | 0.000 | 0.018 | 0.280 | 0.001 | 0.186 | 0.002 | 0.000 | 0.000 | 0.002 | 439 | 15.4 |
| 4.8 | 0.000 | 0.004 | 0.000 | 0.000 | 0.010 | 0.161 | 0.000 | 0.107 | 0.001 | 0.000 | 0.000 | 0.001 | 317 | 11.1 |
| 5.0 | 0.000 | 0.000 | 0.000 | 0.000 | 0.002 | 0.028 | 0.000 | 0.019 | 0.000 | 0.000 | 0.000 | 0.000 | 143 | 5.02 |
| 5.2 | 0.000 | 0.000 | 0.000 | 0.000 | 0.000 | 0.001 | 0.000 | 0.001 | 0.000 | 0.000 | 0.000 | 0.000 | 38.9 | 1.36 |
| 10.0 | 0.000 | 0.000 | 0.000 | 0.000 | 0.000 | 0.000 | 0.001 | 0.000 | 0.000 | 0.000 | 0.000 | 0.000 | 22.2 | 1.4 |
| 10.2 | 0.000 | 0.000 | 0.000 | 0.000 | 0.010 | 0.002 | 0.019 | 0.000 | 0.000 | 0.000 | 0.000 | 0.000 | 78.2 | 4.93 |
| 10.4 | 0.000 | 0.000 | 0.000 | 0.000 | 0.047 | 0.009 | 0.094 | 0.000 | 0.000 | 0.000 | 0.000 | 0.000 | 169 | 10.7 |
| 10.6 | 0.000 | 0.000 | 0.000 | 0.000 | 0.075 | 0.015 | 0.154 | 0.000 | 0.000 | 0.000 | 0.000 | 0.000 | 240 | 15.1 |
| 10.8 | 0.000 | 0.000 | 0.000 | 0.000 | 0.073 | 0.015 | 0.156 | 0.000 | 0.000 | 0.000 | 0.000 | 0.000 | 228 | 14.4 |
| 11.0 | 0.000 | 0.000 | 0.000 | 0.000 | 0.031 | 0.006 | 0.067 | 0.000 | 0.000 | 0.000 | 0.000 | 0.000 | 142 | 8.95 |
| 11.2 | 0.000 | 0.000 | 0.000 | 0.000 | 0.003 | 0.001 | 0.007 | 0.000 | 0.000 | 0.000 | 0.000 | 0.000 | 54.7 | 3.45 |
| 11.8 | 0.000 | 0.000 | 0.000 | 0.021 | 0.000 | 0.000 | 0.000 | 0.000 | 0.000 | 0.000 | 0.000 | 0.000 | 80.5 | 1.07 |
| 12.0 | 0.001 | 0.000 | 0.000 | 0.236 | 0.004 | 0.000 | 0.000 | 0.000 | 0.000 | 0.000 | 0.000 | 0.000 | 191 | 2.5 |
| 12.2 | 0.001 | 0.000 | 0.000 | 0.487 | 0.006 | 0.000 | 0.001 | 0.000 | 0.000 | 0.000 | 0.000 | 0.000 | 247 | 3.22 |
| 12.4 | 0.000 | 0.000 | 0.000 | 0.186 | 0.002 | 0.000 | 0.000 | 0.000 | 0.000 | 0.000 | 0.000 | 0.000 | 174 | 2.26 |
| 12.6 | 0.000 | 0.000 | 0.000 | 0.013 | 0.000 | 0.000 | 0.000 | 0.000 | 0.000 | 0.000 | 0.000 | 0.000 | 68 | 0.912 |
| 13.0 | 0.000 | 0.000 | 0.000 | 0.000 | 0.002 | 0.000 | 0.000 | 0.000 | 0.000 | 0.000 | 0.000 | 0.000 | 53.7 | 3.14 |
| 13.2 | 0.000 | 0.000 | 0.000 | 0.000 | 0.055 | 0.000 | 0.000 | 0.000 | 0.000 | 0.000 | 0.000 | 0.000 | 191 | 11.4 |
| 13.4 | 0.001 | 0.000 | 0.000 | 0.002 | 0.304 | 0.000 | 0.001 | 0.001 | 0.000 | 0.000 | 0.001 | 0.000 | 428 | 25.6 |
| 13.6 | 0.002 | 0.000 | 0.000 | 0.005 | 0.503 | 0.001 | 0.003 | 0.003 | 0.001 | 0.000 | 0.002 | 0.001 | 654 | 39 |
| 13.8 | 0.013 | 0.000 | 0.000 | 0.004 | 0.510 | 0.001 | 0.002 | 0.003 | 0.001 | 0.000 | 0.003 | 0.001 | 797 | 46.9 |
| 14.0 | 0.063 | 0.000 | 0.000 | 0.002 | 0.550 | 0.001 | 0.001 | 0.002 | 0.000 | 0.001 | 0.005 | 0.003 | 907 | 52.1 |
| 14.2 | 0.108 | 0.000 | 0.000 | 0.001 | 0.547 | 0.001 | 0.002 | 0.005 | 0.001 | 0.001 | 0.005 | 0.002 | 1030 | 57.4 |
| 14.4 | 0.197 | 0.000 | 0.000 | 0.001 | 0.656 | 0.002 | 0.003 | 0.011 | 0.003 | 0.001 | 0.004 | 0.002 | 1090 | 59.2 |
| 14.6 | 0.272 | 0.000 | 0.000 | 0.000 | 0.478 | 0.002 | 0.002 | 0.008 | 0.002 | 0.001 | 0.005 | 0.003 | 961 | 50 |
| 14.8 | 0.227 | 0.000 | 0.000 | 0.000 | 0.175 | 0.000 | 0.001 | 0.003 | 0.000 | 0.002 | 0.004 | 0.002 | 642 | 31.8 |
| 15.0 | 0.111 | 0.000 | 0.000 | 0.000 | 0.030 | 0.000 | 0.001 | 0.000 | 0.000 | 0.001 | 0.001 | 0.001 | 347 | 16.7 |
| 15.2 | 0.019 | 0.000 | 0.000 | 0.000 | 0.041 | 0.001 | 0.011 | 0.001 | 0.000 | 0.000 | 0.000 | 0.000 | 243 | 13.1 |
| 15.4 | 0.001 | 0.000 | 0.000 | 0.000 | 0.194 | 0.004 | 0.056 | 0.003 | 0.000 | 0.000 | 0.000 | 0.000 | 290 | 17.3 |
| 15.6 | 0.001 | 0.000 | 0.000 | 0.000 | 0.232 | 0.006 | 0.070 | 0.003 | 0.000 | 0.000 | 0.000 | 0.000 | 296 | 18 |
| 15.8 | 0.001 | 0.000 | 0.000 | 0.000 | 0.081 | 0.002 | 0.025 | 0.001 | 0.000 | 0.000 | 0.000 | 0.000 | 186 | 11.4 |
| 16.0 | 0.000 | 0.000 | 0.000 | 0.000 | 0.008 | 0.000 | 0.002 | 0.000 | 0.000 | 0.000 | 0.000 | 0.000 | 69.1 | 4.22 |
| 24.0 | 0.000 | 0.000 | 0.000 | 0.000 | 0.000 | 0.000 | 0.000 | 0.000 | 0.000 | 0.000 | 0.004 | 0.000 | 134 | 8.25 |
| 24.2 | 0.000 | 0.000 | 0.000 | 0.000 | 0.000 | 0.000 | 0.000 | 0.000 | 0.000 | 0.000 | 0.107 | 0.000 | 496 | 30.4 |
| 24.4 | 0.001 | 0.001 | 0.000 | 0.000 | 0.001 | 0.000 | 0.000 | 0.000 | 0.000 | 0.000 | 0.575 | 0.000 | 1120 | 68.5 |
| 24.6 | 0.002 | 0.001 | 0.000 | 0.000 | 0.001 | 0.001 | 0.000 | 0.000 | 0.000 | 0.000 | 1.052 | 0.000 | 1580 | 97.2 |
| 24.8 | 0.002 | 0.001 | 0.000 | 0.000 | 0.002 | 0.001 | 0.000 | 0.000 | 0.000 | 0.000 | 0.926 | 0.000 | 1420 | 87.5 |
| 25.0 | 0.000 | 0.000 | 0.000 | 0.000 | 0.001 | 0.000 | 0.000 | 0.000 | 0.000 | 0.000 | 0.271 | 0.000 | 795 | 48.8 |
| 25.2 | 0.000 | 0.000 | 0.000 | 0.000 | 0.000 | 0.000 | 0.000 | 0.000 | 0.000 | 0.000 | 0.018 | 0.000 | 265 | 16.3 |
| 29.0 | 0.000 | 0.000 | 0.001 | 0.000 | 0.000 | 0.000 | 0.000 | 0.000 | 0.000 | 0.000 | 0.000 | 0.000 | 31.6 | 1.26 |
| 29.2 | 0.000 | 0.000 | 0.028 | 0.000 | 0.000 | 0.000 | 0.000 | 0.000 | 0.000 | 0.000 | 0.000 | 0.000 | 104 | 4.13 |
| 29.4 | 0.000 | 0.000 | 0.147 | 0.000 | 0.000 | 0.000 | 0.000 | 0.000 | 0.000 | 0.000 | 0.000 | 0.000 | 184 | 7.31 |
| 29.6 | 0.000 | 0.000 | 0.130 | 0.000 | 0.000 | 0.000 | 0.000 | 0.000 | 0.000 | 0.000 | 0.000 | 0.000 | 176 | 6.99 |
| 29.8 | 0.000 | 0.000 | 0.019 | 0.000 | 0.000 | 0.000 | 0.000 | 0.000 | 0.000 | 0.000 | 0.000 | 0.000 | 91 | 3.62 |

The peaks at 1.5 keV are below. A peak's place in LAK is the energy that has the same share of the electrons above it.

| Phase | Binding energy (eV) | In LAK (eV) | Height (b/eV per atom) | Made of |
| --- | --- | --- | --- | --- |
| F1-117 | 1.1 ± 0.1 | 1.2 | 1080 | Br p 93% |
| F1-117 | 4.5 ± <0.1 | 4.5 | 447 | Br p 59%, Te p 35% |
| F1-117 | 10.7 ± 0.1 | 10.6 | 246 | Te s 57%, Br s 37% |
| F1-117 | 12.2 ± 0.2 | 12.4 | 247 | K p 97% |
| F1-117 | 14.4 ± 0.1 | 14.5 | 1090 | Br s 73%, Cl s 25% |
| F1-117 | 24.7 ± <0.1 | 24.7 | 1590 | Er p 100% |
| F1-117 | 29.5 ± 0.5 | 30.0 | 194 | K s 100% |

### KEr3Te3Br18Cl4, polymorph F1, ordering F1-1

In r²SCAN, on a 4×2×2 mesh, the highest filled level is at -0.0799 eV. The settings and the last cycles are below, and then, as a sample of VASP's projections, those of the highest filled band at the first k-point. The atoms are 8 Cl, 2 K, 36 Br, 6 Te, 6 Er, in that order.

```
ENCUT = 500
ISMEAR = 0
SIGMA = 0.03
METAGGA = R2SCAN
LORBIT = 1
RWIGS = 1.1 1.45 1.2 1.38 1.45

       N       E                     dE             d eps       ncg     rms          rms(c)
DAV:  10    -0.973864927429E+03    0.19995E-03   -0.63755E-04  9072   0.802E-02    0.296E-01
DAV:  11    -0.973864931847E+03   -0.44184E-05   -0.11489E-04  5248   0.560E-02
   1 F= -.97386493E+03 E0= -.97386493E+03  d E =-.207576E-28

band   208 # energy   -0.11374408 # occ.  2.00000000
ion      s     py     pz     px    dxy    dyz    dz2    dxz  x2-y2    tot
    1  0.000  0.000  0.000  0.000  0.000  0.000  0.000  0.000  0.000  0.000
    2  0.000  0.000  0.000  0.000  0.000  0.000  0.000  0.000  0.000  0.001
    3  0.000  0.000  0.000  0.000  0.000  0.000  0.000  0.000  0.000  0.000
    4  0.000  0.000  0.000  0.000  0.000  0.000  0.000  0.000  0.000  0.001
    5  0.000  0.000  0.000  0.000  0.000  0.000  0.000  0.000  0.000  0.001
    6  0.000  0.000  0.000  0.000  0.000  0.000  0.000  0.000  0.000  0.000
    7  0.000  0.000  0.000  0.000  0.000  0.000  0.000  0.000  0.000  0.000
    8  0.000  0.001  0.000  0.000  0.000  0.000  0.000  0.000  0.000  0.001
    9  0.000  0.000  0.000  0.000  0.000  0.000  0.000  0.000  0.000  0.000
   10  0.000  0.000  0.000  0.000  0.000  0.000  0.000  0.000  0.000  0.000
   11  0.000  0.001  0.000  0.001  0.000  0.000  0.000  0.000  0.000  0.002
   12  0.000  0.002  0.000  0.000  0.000  0.000  0.000  0.000  0.000  0.002
   13  0.000  0.000  0.000  0.000  0.000  0.000  0.000  0.000  0.000  0.001
   14  0.000  0.001  0.000  0.000  0.000  0.000  0.000  0.000  0.000  0.001
   15  0.000  0.000  0.000  0.000  0.000  0.000  0.000  0.000  0.000  0.000
   16  0.000  0.000  0.000  0.000  0.000  0.000  0.000  0.000  0.000  0.000
   17  0.000  0.000  0.000  0.000  0.000  0.000  0.000  0.000  0.000  0.001
   18  0.000  0.000  0.000  0.001  0.000  0.000  0.000  0.000  0.000  0.001
   19  0.000  0.001  0.001  0.000  0.000  0.000  0.000  0.000  0.000  0.002
   20  0.000  0.001  0.001  0.000  0.000  0.000  0.000  0.000  0.000  0.002
   21  0.000  0.000  0.001  0.000  0.000  0.000  0.000  0.000  0.000  0.002
   22  0.000  0.000  0.001  0.001  0.000  0.000  0.000  0.000  0.000  0.003
   23  0.000  0.013  0.000  0.000  0.000  0.000  0.000  0.000  0.000  0.014
   24  0.000  0.007  0.000  0.000  0.000  0.000  0.000  0.000  0.000  0.007
   25  0.000  0.002  0.005  0.000  0.000  0.000  0.000  0.000  0.000  0.007
   26  0.000  0.067  0.002  0.001  0.000  0.000  0.000  0.000  0.000  0.071
   27  0.000  0.170  0.007  0.003  0.000  0.000  0.000  0.000  0.000  0.180
   28  0.000  0.002  0.013  0.001  0.000  0.000  0.000  0.000  0.000  0.016
   29  0.000  0.000  0.019  0.000  0.000  0.000  0.000  0.000  0.000  0.020
   30  0.000  0.000  0.008  0.000  0.000  0.000  0.000  0.000  0.000  0.008
   31  0.000  0.000  0.000  0.000  0.000  0.000  0.000  0.000  0.000  0.000
   32  0.000  0.000  0.000  0.000  0.000  0.000  0.000  0.000  0.000  0.000
   33  0.000  0.003  0.002  0.003  0.000  0.000  0.000  0.000  0.000  0.007
   34  0.000  0.007  0.004  0.007  0.000  0.000  0.000  0.000  0.000  0.019
   35  0.000  0.024  0.005  0.116  0.000  0.000  0.000  0.000  0.000  0.145
   36  0.000  0.010  0.001  0.046  0.000  0.000  0.000  0.000  0.000  0.057
   37  0.000  0.001  0.002  0.004  0.000  0.000  0.000  0.000  0.000  0.008
   38  0.000  0.001  0.000  0.009  0.000  0.000  0.000  0.000  0.000  0.011
   39  0.000  0.001  0.001  0.000  0.000  0.000  0.000  0.000  0.000  0.001
   40  0.000  0.000  0.000  0.000  0.000  0.000  0.000  0.000  0.000  0.001
   41  0.000  0.000  0.001  0.000  0.000  0.000  0.000  0.000  0.000  0.001
   42  0.000  0.001  0.002  0.000  0.000  0.000  0.000  0.000  0.000  0.002
   43  0.000  0.001  0.001  0.000  0.000  0.000  0.000  0.000  0.000  0.001
   44  0.000  0.001  0.001  0.001  0.000  0.000  0.000  0.000  0.000  0.002
   45  0.000  0.000  0.000  0.000  0.000  0.000  0.000  0.000  0.000  0.000
   46  0.000  0.000  0.000  0.000  0.000  0.000  0.000  0.000  0.000  0.000
   47  0.000  0.000  0.000  0.000  0.000  0.000  0.000  0.000  0.000  0.000
   48  0.000  0.000  0.000  0.000  0.000  0.000  0.000  0.000  0.000  0.000
   49  0.001  0.000  0.001  0.000  0.000  0.000  0.000  0.000  0.000  0.003
   50  0.001  0.000  0.000  0.000  0.000  0.000  0.000  0.000  0.000  0.001
   51  0.008  0.000  0.000  0.001  0.000  0.000  0.000  0.000  0.000  0.010
   52  0.022  0.001  0.001  0.002  0.001  0.000  0.000  0.000  0.000  0.027
   53  0.000  0.000  0.000  0.000  0.000  0.000  0.000  0.000  0.000  0.000
   54  0.000  0.000  0.000  0.000  0.000  0.000  0.000  0.000  0.000  0.000
   55  0.000  0.000  0.000  0.000  0.000  0.000  0.000  0.000  0.000  0.000
   56  0.000  0.000  0.000  0.000  0.000  0.000  0.000  0.000  0.000  0.000
   57  0.000  0.000  0.000  0.000  0.000  0.000  0.000  0.000  0.000  0.000
   58  0.000  0.000  0.000  0.000  0.000  0.000  0.000  0.000  0.000  0.000
tot    0.034  0.324  0.083  0.198  0.002  0.000  0.001  0.001  0.001  0.643
```

In LAK, on a 4×2×2 mesh, the highest filled level is at 0.0009 eV. The settings and the last cycles are below, and then, as a sample of VASP's projections, those of the highest filled band at the first k-point. The atoms are 8 Cl, 2 K, 36 Br, 6 Te, 6 Er, in that order.

```
ENCUT = 500
ISMEAR = 0
SIGMA = 0.03
METAGGA = LAK
LORBIT = 1
RWIGS = 1.1 1.45 1.2 1.38 1.45

       N       E                     dE             d eps       ncg     rms          rms(c)
DAV:   7     0.106688500169E+04   -0.14131E-03   -0.88853E-04 10432   0.102E-01    0.282E-01
DAV:   8     0.106688502780E+04    0.26114E-04   -0.20065E-04  5784   0.637E-02
   1 F= 0.10668850E+04 E0= 0.10668850E+04  d E =-.644604E-17

band   208 # energy   -0.02593749 # occ.  2.00000000
ion      s     py     pz     px    dxy    dyz    dz2    dxz  x2-y2    tot
    1  0.000  0.000  0.000  0.000  0.000  0.000  0.000  0.000  0.000  0.000
    2  0.000  0.000  0.000  0.000  0.000  0.000  0.000  0.000  0.000  0.000
    3  0.000  0.000  0.000  0.000  0.000  0.000  0.000  0.000  0.000  0.000
    4  0.000  0.000  0.000  0.000  0.000  0.000  0.000  0.000  0.000  0.000
    5  0.000  0.000  0.000  0.000  0.000  0.000  0.000  0.000  0.000  0.001
    6  0.000  0.000  0.000  0.000  0.000  0.000  0.000  0.000  0.000  0.000
    7  0.000  0.000  0.000  0.000  0.000  0.000  0.000  0.000  0.000  0.000
    8  0.000  0.000  0.000  0.000  0.000  0.000  0.000  0.000  0.000  0.001
    9  0.000  0.000  0.000  0.000  0.000  0.000  0.000  0.000  0.000  0.000
   10  0.000  0.000  0.000  0.000  0.000  0.000  0.000  0.000  0.000  0.000
   11  0.000  0.001  0.001  0.001  0.000  0.000  0.000  0.000  0.000  0.002
   12  0.000  0.003  0.000  0.000  0.000  0.000  0.000  0.000  0.000  0.003
   13  0.000  0.000  0.000  0.000  0.000  0.000  0.000  0.000  0.000  0.000
   14  0.000  0.001  0.000  0.001  0.000  0.000  0.000  0.000  0.000  0.002
   15  0.000  0.000  0.000  0.000  0.000  0.000  0.000  0.000  0.000  0.000
   16  0.000  0.000  0.000  0.000  0.000  0.000  0.000  0.000  0.000  0.001
   17  0.000  0.000  0.000  0.000  0.000  0.000  0.000  0.000  0.000  0.001
   18  0.000  0.000  0.000  0.002  0.000  0.000  0.000  0.000  0.000  0.003
   19  0.000  0.001  0.001  0.000  0.000  0.000  0.000  0.000  0.000  0.002
   20  0.000  0.001  0.002  0.000  0.000  0.000  0.000  0.000  0.000  0.002
   21  0.000  0.000  0.001  0.000  0.000  0.000  0.000  0.000  0.000  0.001
   22  0.000  0.001  0.002  0.001  0.000  0.000  0.000  0.000  0.000  0.004
   23  0.000  0.013  0.000  0.000  0.000  0.000  0.000  0.000  0.000  0.013
   24  0.000  0.005  0.000  0.000  0.000  0.000  0.000  0.000  0.000  0.005
   25  0.000  0.002  0.004  0.000  0.000  0.000  0.000  0.000  0.000  0.006
   26  0.000  0.045  0.002  0.000  0.000  0.000  0.000  0.000  0.000  0.047
   27  0.000  0.166  0.009  0.002  0.000  0.000  0.000  0.000  0.000  0.177
   28  0.000  0.004  0.016  0.002  0.000  0.000  0.000  0.000  0.000  0.022
   29  0.000  0.000  0.040  0.001  0.000  0.000  0.000  0.000  0.000  0.041
   30  0.000  0.000  0.009  0.000  0.000  0.000  0.000  0.000  0.000  0.009
   31  0.000  0.000  0.000  0.001  0.000  0.000  0.000  0.000  0.000  0.001
   32  0.000  0.000  0.000  0.000  0.000  0.000  0.000  0.000  0.000  0.000
   33  0.000  0.002  0.001  0.000  0.000  0.000  0.000  0.000  0.000  0.004
   34  0.000  0.008  0.005  0.001  0.000  0.000  0.000  0.000  0.000  0.015
   35  0.000  0.010  0.002  0.136  0.000  0.000  0.000  0.000  0.000  0.149
   36  0.000  0.005  0.000  0.035  0.000  0.000  0.000  0.000  0.000  0.040
   37  0.000  0.001  0.002  0.004  0.000  0.000  0.000  0.000  0.000  0.007
   38  0.000  0.000  0.000  0.009  0.000  0.000  0.000  0.000  0.000  0.009
   39  0.000  0.001  0.001  0.000  0.000  0.000  0.000  0.000  0.000  0.002
   40  0.000  0.000  0.000  0.000  0.000  0.000  0.000  0.000  0.000  0.001
   41  0.000  0.000  0.001  0.000  0.000  0.000  0.000  0.000  0.000  0.001
   42  0.000  0.001  0.002  0.000  0.000  0.000  0.000  0.000  0.000  0.002
   43  0.000  0.000  0.001  0.000  0.000  0.000  0.000  0.000  0.000  0.001
   44  0.000  0.002  0.001  0.001  0.000  0.000  0.000  0.000  0.000  0.004
   45  0.000  0.000  0.000  0.000  0.000  0.000  0.000  0.000  0.000  0.000
   46  0.000  0.000  0.000  0.000  0.000  0.000  0.000  0.000  0.000  0.000
   47  0.001  0.000  0.000  0.000  0.000  0.000  0.000  0.000  0.000  0.001
   48  0.000  0.000  0.000  0.000  0.000  0.000  0.000  0.000  0.000  0.000
   49  0.002  0.000  0.003  0.000  0.000  0.000  0.000  0.000  0.000  0.005
   50  0.000  0.000  0.001  0.000  0.000  0.000  0.000  0.000  0.000  0.001
   51  0.007  0.001  0.000  0.001  0.001  0.000  0.000  0.000  0.000  0.010
   52  0.034  0.003  0.003  0.003  0.002  0.000  0.000  0.000  0.001  0.046
   53  0.000  0.000  0.000  0.000  0.000  0.000  0.000  0.000  0.000  0.000
   54  0.000  0.000  0.000  0.000  0.000  0.000  0.000  0.000  0.000  0.000
   55  0.000  0.000  0.000  0.000  0.000  0.000  0.000  0.000  0.000  0.000
   56  0.000  0.000  0.000  0.000  0.000  0.000  0.000  0.000  0.000  0.000
   57  0.000  0.000  0.000  0.000  0.000  0.000  0.000  0.000  0.000  0.000
   58  0.000  0.000  0.000  0.000  0.000  0.000  0.000  0.000  0.000  0.000
tot    0.047  0.282  0.110  0.201  0.003  0.000  0.001  0.001  0.001  0.646
```

The filled states of r²SCAN, per eV and atom, summed from VASP's projections with a Gaussian of standard deviation 0.15 eV, and the two spectra in barns per eV and atom, are below. Rows with next to no filled states are left out.

| Binding energy (eV) | Cl s | Cl p | K s | K p | Br s | Br p | Te s | Te p | Te d | Er s | Er p | Er d | At 1.5 keV | At 6 keV |
| --- | --- | --- | --- | --- | --- | --- | --- | --- | --- | --- | --- | --- | --- | --- |
| -0.4 | 0.000 | 0.000 | 0.000 | 0.000 | 0.000 | 0.002 | 0.000 | 0.000 | 0.000 | 0.000 | 0.000 | 0.000 | 25.6 | 0.735 |
| -0.2 | 0.000 | 0.000 | 0.000 | 0.000 | 0.000 | 0.032 | 0.001 | 0.000 | 0.000 | 0.000 | 0.000 | 0.000 | 95.6 | 2.74 |
| 0.0 | 0.000 | 0.001 | 0.000 | 0.000 | 0.000 | 0.148 | 0.006 | 0.002 | 0.001 | 0.000 | 0.000 | 0.000 | 244 | 6.98 |
| 0.2 | 0.000 | 0.005 | 0.000 | 0.000 | 0.000 | 0.331 | 0.013 | 0.005 | 0.002 | 0.000 | 0.000 | 0.001 | 463 | 13.2 |
| 0.4 | 0.000 | 0.014 | 0.000 | 0.000 | 0.000 | 0.556 | 0.021 | 0.007 | 0.002 | 0.000 | 0.000 | 0.002 | 700 | 19.7 |
| 0.6 | 0.000 | 0.026 | 0.000 | 0.001 | 0.001 | 0.690 | 0.016 | 0.005 | 0.002 | 0.000 | 0.000 | 0.003 | 891 | 24.7 |
| 0.8 | 0.000 | 0.042 | 0.000 | 0.001 | 0.001 | 0.799 | 0.007 | 0.004 | 0.003 | 0.000 | 0.001 | 0.005 | 1010 | 27.7 |
| 1.0 | 0.000 | 0.059 | 0.000 | 0.001 | 0.001 | 0.827 | 0.004 | 0.005 | 0.005 | 0.000 | 0.002 | 0.006 | 1070 | 28.9 |
| 1.2 | 0.000 | 0.077 | 0.000 | 0.001 | 0.001 | 0.784 | 0.003 | 0.005 | 0.006 | 0.000 | 0.003 | 0.007 | 1070 | 28.8 |
| 1.4 | 0.000 | 0.097 | 0.000 | 0.001 | 0.002 | 0.770 | 0.003 | 0.006 | 0.007 | 0.000 | 0.005 | 0.010 | 1040 | 27.9 |
| 1.6 | 0.001 | 0.131 | 0.000 | 0.001 | 0.002 | 0.688 | 0.003 | 0.006 | 0.007 | 0.001 | 0.007 | 0.011 | 987 | 26.4 |
| 1.8 | 0.001 | 0.179 | 0.000 | 0.001 | 0.002 | 0.618 | 0.002 | 0.006 | 0.007 | 0.001 | 0.008 | 0.014 | 926 | 24.5 |
| 2.0 | 0.001 | 0.188 | 0.000 | 0.001 | 0.003 | 0.570 | 0.002 | 0.006 | 0.007 | 0.001 | 0.008 | 0.019 | 856 | 22.5 |
| 2.2 | 0.001 | 0.168 | 0.000 | 0.001 | 0.002 | 0.497 | 0.001 | 0.006 | 0.006 | 0.001 | 0.006 | 0.026 | 765 | 20 |
| 2.4 | 0.001 | 0.155 | 0.000 | 0.000 | 0.002 | 0.398 | 0.001 | 0.005 | 0.005 | 0.002 | 0.006 | 0.030 | 657 | 17.1 |
| 2.6 | 0.000 | 0.151 | 0.000 | 0.000 | 0.002 | 0.334 | 0.001 | 0.004 | 0.003 | 0.001 | 0.007 | 0.032 | 545 | 14 |
| 2.8 | 0.000 | 0.172 | 0.000 | 0.000 | 0.002 | 0.210 | 0.000 | 0.003 | 0.002 | 0.001 | 0.007 | 0.029 | 432 | 10.8 |
| 3.0 | 0.000 | 0.243 | 0.000 | 0.000 | 0.001 | 0.096 | 0.000 | 0.003 | 0.001 | 0.002 | 0.008 | 0.032 | 341 | 8.14 |
| 3.2 | 0.001 | 0.246 | 0.000 | 0.000 | 0.002 | 0.075 | 0.000 | 0.003 | 0.000 | 0.005 | 0.007 | 0.033 | 281 | 6.72 |
| 3.4 | 0.002 | 0.124 | 0.000 | 0.000 | 0.003 | 0.088 | 0.000 | 0.003 | 0.000 | 0.013 | 0.002 | 0.014 | 235 | 6.05 |
| 3.6 | 0.003 | 0.128 | 0.000 | 0.000 | 0.002 | 0.058 | 0.000 | 0.008 | 0.000 | 0.016 | 0.001 | 0.008 | 211 | 6.03 |
| 3.8 | 0.001 | 0.089 | 0.000 | 0.000 | 0.004 | 0.064 | 0.002 | 0.035 | 0.000 | 0.011 | 0.000 | 0.004 | 228 | 7.26 |
| 4.0 | 0.000 | 0.025 | 0.000 | 0.000 | 0.008 | 0.129 | 0.004 | 0.092 | 0.001 | 0.003 | 0.000 | 0.001 | 278 | 9.52 |
| 4.2 | 0.000 | 0.007 | 0.000 | 0.000 | 0.009 | 0.141 | 0.003 | 0.099 | 0.001 | 0.001 | 0.000 | 0.001 | 344 | 12.1 |
| 4.4 | 0.000 | 0.004 | 0.000 | 0.000 | 0.014 | 0.201 | 0.001 | 0.135 | 0.002 | 0.000 | 0.000 | 0.001 | 421 | 14.8 |
| 4.6 | 0.000 | 0.005 | 0.000 | 0.000 | 0.018 | 0.277 | 0.001 | 0.183 | 0.002 | 0.000 | 0.000 | 0.002 | 437 | 15.3 |
| 4.8 | 0.000 | 0.003 | 0.000 | 0.000 | 0.010 | 0.163 | 0.000 | 0.107 | 0.001 | 0.000 | 0.000 | 0.001 | 317 | 11.1 |
| 5.0 | 0.000 | 0.000 | 0.000 | 0.000 | 0.002 | 0.030 | 0.000 | 0.020 | 0.000 | 0.000 | 0.000 | 0.000 | 145 | 5.08 |
| 5.2 | 0.000 | 0.000 | 0.000 | 0.000 | 0.000 | 0.002 | 0.000 | 0.001 | 0.000 | 0.000 | 0.000 | 0.000 | 40.1 | 1.4 |
| 10.0 | 0.000 | 0.000 | 0.000 | 0.000 | 0.000 | 0.000 | 0.001 | 0.000 | 0.000 | 0.000 | 0.000 | 0.000 | 22.6 | 1.43 |
| 10.2 | 0.000 | 0.000 | 0.000 | 0.000 | 0.010 | 0.002 | 0.019 | 0.000 | 0.000 | 0.000 | 0.000 | 0.000 | 79.7 | 5.02 |
| 10.4 | 0.000 | 0.000 | 0.000 | 0.000 | 0.049 | 0.009 | 0.097 | 0.000 | 0.000 | 0.000 | 0.000 | 0.000 | 171 | 10.8 |
| 10.6 | 0.000 | 0.000 | 0.000 | 0.000 | 0.076 | 0.015 | 0.156 | 0.000 | 0.000 | 0.000 | 0.000 | 0.000 | 239 | 15.1 |
| 10.8 | 0.000 | 0.000 | 0.000 | 0.000 | 0.070 | 0.014 | 0.148 | 0.000 | 0.000 | 0.000 | 0.000 | 0.000 | 224 | 14.2 |
| 11.0 | 0.000 | 0.000 | 0.000 | 0.000 | 0.032 | 0.006 | 0.069 | 0.000 | 0.000 | 0.000 | 0.000 | 0.000 | 140 | 8.86 |
| 11.2 | 0.000 | 0.000 | 0.000 | 0.000 | 0.004 | 0.001 | 0.008 | 0.000 | 0.000 | 0.000 | 0.000 | 0.000 | 55.6 | 3.51 |
| 11.8 | 0.000 | 0.000 | 0.000 | 0.017 | 0.000 | 0.000 | 0.000 | 0.000 | 0.000 | 0.000 | 0.000 | 0.000 | 74.6 | 1 |
| 12.0 | 0.000 | 0.000 | 0.000 | 0.212 | 0.004 | 0.000 | 0.000 | 0.000 | 0.000 | 0.000 | 0.000 | 0.000 | 184 | 2.44 |
| 12.2 | 0.000 | 0.000 | 0.000 | 0.489 | 0.008 | 0.000 | 0.001 | 0.000 | 0.000 | 0.000 | 0.000 | 0.000 | 247 | 3.26 |
| 12.4 | 0.000 | 0.000 | 0.000 | 0.208 | 0.003 | 0.000 | 0.000 | 0.000 | 0.000 | 0.000 | 0.000 | 0.000 | 182 | 2.39 |
| 12.6 | 0.000 | 0.000 | 0.000 | 0.016 | 0.000 | 0.000 | 0.000 | 0.000 | 0.000 | 0.000 | 0.000 | 0.000 | 73.7 | 0.999 |
| 13.0 | 0.000 | 0.000 | 0.000 | 0.000 | 0.002 | 0.000 | 0.000 | 0.000 | 0.000 | 0.000 | 0.000 | 0.000 | 57.8 | 3.38 |
| 13.2 | 0.000 | 0.000 | 0.000 | 0.000 | 0.060 | 0.000 | 0.000 | 0.000 | 0.000 | 0.000 | 0.000 | 0.000 | 203 | 12.2 |
| 13.4 | 0.001 | 0.000 | 0.000 | 0.002 | 0.324 | 0.000 | 0.001 | 0.001 | 0.000 | 0.000 | 0.001 | 0.001 | 446 | 26.7 |
| 13.6 | 0.003 | 0.000 | 0.000 | 0.006 | 0.533 | 0.001 | 0.003 | 0.003 | 0.001 | 0.000 | 0.002 | 0.001 | 647 | 38.7 |
| 13.8 | 0.002 | 0.000 | 0.000 | 0.005 | 0.458 | 0.001 | 0.002 | 0.003 | 0.001 | 0.000 | 0.002 | 0.001 | 734 | 43.7 |
| 14.0 | 0.007 | 0.000 | 0.000 | 0.001 | 0.496 | 0.001 | 0.001 | 0.002 | 0.000 | 0.000 | 0.004 | 0.002 | 822 | 48.2 |
| 14.2 | 0.060 | 0.000 | 0.000 | 0.000 | 0.582 | 0.001 | 0.002 | 0.005 | 0.001 | 0.001 | 0.005 | 0.002 | 990 | 56 |
| 14.4 | 0.224 | 0.000 | 0.000 | 0.000 | 0.657 | 0.002 | 0.002 | 0.011 | 0.003 | 0.001 | 0.005 | 0.002 | 1120 | 60.3 |
| 14.6 | 0.326 | 0.000 | 0.000 | 0.000 | 0.481 | 0.001 | 0.002 | 0.008 | 0.002 | 0.001 | 0.006 | 0.004 | 1010 | 52 |
| 14.8 | 0.245 | 0.000 | 0.000 | 0.000 | 0.181 | 0.000 | 0.001 | 0.003 | 0.000 | 0.002 | 0.004 | 0.002 | 684 | 33.4 |
| 15.0 | 0.123 | 0.000 | 0.000 | 0.000 | 0.033 | 0.000 | 0.001 | 0.000 | 0.000 | 0.001 | 0.001 | 0.001 | 371 | 17.7 |
| 15.2 | 0.023 | 0.000 | 0.000 | 0.000 | 0.040 | 0.001 | 0.011 | 0.001 | 0.000 | 0.000 | 0.000 | 0.000 | 255 | 13.6 |
| 15.4 | 0.001 | 0.000 | 0.000 | 0.000 | 0.195 | 0.005 | 0.057 | 0.003 | 0.000 | 0.000 | 0.000 | 0.000 | 297 | 17.6 |
| 15.6 | 0.001 | 0.000 | 0.000 | 0.000 | 0.240 | 0.006 | 0.072 | 0.004 | 0.000 | 0.000 | 0.000 | 0.000 | 299 | 18.2 |
| 15.8 | 0.000 | 0.000 | 0.000 | 0.000 | 0.075 | 0.002 | 0.023 | 0.001 | 0.000 | 0.000 | 0.000 | 0.000 | 185 | 11.3 |
| 16.0 | 0.000 | 0.000 | 0.000 | 0.000 | 0.005 | 0.000 | 0.002 | 0.000 | 0.000 | 0.000 | 0.000 | 0.000 | 65.5 | 4 |
| 24.0 | 0.000 | 0.000 | 0.000 | 0.000 | 0.000 | 0.000 | 0.000 | 0.000 | 0.000 | 0.000 | 0.001 | 0.000 | 90.6 | 5.57 |
| 24.2 | 0.000 | 0.000 | 0.000 | 0.000 | 0.000 | 0.000 | 0.000 | 0.000 | 0.000 | 0.000 | 0.054 | 0.000 | 388 | 23.8 |
| 24.4 | 0.001 | 0.001 | 0.000 | 0.000 | 0.000 | 0.000 | 0.000 | 0.000 | 0.000 | 0.000 | 0.438 | 0.000 | 999 | 61.3 |
| 24.6 | 0.003 | 0.001 | 0.000 | 0.000 | 0.001 | 0.001 | 0.000 | 0.000 | 0.000 | 0.000 | 1.050 | 0.000 | 1580 | 96.8 |
| 24.8 | 0.002 | 0.001 | 0.000 | 0.000 | 0.002 | 0.001 | 0.000 | 0.000 | 0.000 | 0.000 | 1.052 | 0.000 | 1540 | 94.3 |
| 25.0 | 0.000 | 0.000 | 0.000 | 0.000 | 0.001 | 0.000 | 0.000 | 0.000 | 0.000 | 0.000 | 0.333 | 0.000 | 906 | 55.6 |
| 25.2 | 0.000 | 0.000 | 0.000 | 0.000 | 0.000 | 0.000 | 0.000 | 0.000 | 0.000 | 0.000 | 0.024 | 0.000 | 315 | 19.3 |
| 29.0 | 0.000 | 0.000 | 0.001 | 0.000 | 0.000 | 0.000 | 0.000 | 0.000 | 0.000 | 0.000 | 0.000 | 0.000 | 28.5 | 1.13 |
| 29.2 | 0.000 | 0.000 | 0.024 | 0.000 | 0.000 | 0.000 | 0.000 | 0.000 | 0.000 | 0.000 | 0.000 | 0.000 | 97.6 | 3.88 |
| 29.4 | 0.000 | 0.000 | 0.139 | 0.000 | 0.000 | 0.000 | 0.000 | 0.000 | 0.000 | 0.000 | 0.000 | 0.000 | 180 | 7.17 |
| 29.6 | 0.000 | 0.000 | 0.138 | 0.000 | 0.000 | 0.000 | 0.000 | 0.000 | 0.000 | 0.000 | 0.000 | 0.000 | 180 | 7.16 |
| 29.8 | 0.000 | 0.000 | 0.023 | 0.000 | 0.000 | 0.000 | 0.000 | 0.000 | 0.000 | 0.000 | 0.000 | 0.000 | 97 | 3.86 |
| 30.0 | 0.000 | 0.000 | 0.001 | 0.000 | 0.000 | 0.000 | 0.000 | 0.000 | 0.000 | 0.000 | 0.000 | 0.000 | 28.2 | 1.12 |

The peaks at 1.5 keV are below. A peak's place in LAK is the energy that has the same share of the electrons above it.

| Phase | Binding energy (eV) | In LAK (eV) | Height (b/eV per atom) | Made of |
| --- | --- | --- | --- | --- |
| F1-1 | 1.1 ± 0.1 | 1.2 | 1070 | Br p 94% |
| F1-1 | 4.5 ± <0.1 | 4.5 | 444 | Br p 60%, Te p 34% |
| F1-1 | 10.7 ± 0.1 | 10.6 | 243 | Te s 57%, Br s 37% |
| F1-1 | 12.2 ± 0.2 | 12.4 | 247 | K p 97% |
| F1-1 | 14.4 ± 0.1 | 14.5 | 1120 | Br s 72%, Cl s 25% |
| F1-1 | 24.7 ± <0.1 | 24.7 | 1650 | Er p 100% |
| F1-1 | 29.5 ± 0.4 | 29.9 | 195 | K s 100% |

### TeBr4, a competing phase

In r²SCAN, on a 3×3×3 mesh, the highest filled level is at 0.2645 eV. The settings and the last cycles are below, and then, as a sample of VASP's projections, those of the highest filled band at the first k-point. The atoms are 32 Br, 8 Te, in that order.

```
ENCUT = 500
ISMEAR = 0
SIGMA = 0.03
METAGGA = R2SCAN
LORBIT = 1
RWIGS = 1.2 1.38

       N       E                     dE             d eps       ncg     rms          rms(c)
DAV:  25    -0.644196818560E+03    0.41811E-04   -0.70711E-05  1192   0.164E-02    0.266E-01
DAV:  26    -0.644196815693E+03    0.28666E-05   -0.11806E-05  1128   0.910E-03
   1 F= -.64419682E+03 E0= -.64419682E+03  d E =-.166370E-13

band   136 # energy    0.24511678 # occ.  2.00000000
ion      s     py     pz     px    dxy    dyz    dz2    dxz  x2-y2    tot
    1  0.000  0.001  0.002  0.011  0.000  0.000  0.000  0.000  0.000  0.014
    2  0.000  0.002  0.004  0.000  0.000  0.000  0.000  0.000  0.000  0.006
    3  0.000  0.001  0.002  0.011  0.000  0.000  0.000  0.000  0.000  0.014
    4  0.000  0.000  0.004  0.002  0.000  0.000  0.000  0.000  0.000  0.006
    5  0.000  0.011  0.002  0.001  0.000  0.000  0.000  0.000  0.000  0.014
    6  0.000  0.011  0.002  0.001  0.000  0.000  0.000  0.000  0.000  0.014
    7  0.000  0.032  0.006  0.000  0.000  0.000  0.000  0.000  0.000  0.038
    8  0.000  0.000  0.004  0.002  0.000  0.000  0.000  0.000  0.000  0.006
    9  0.000  0.002  0.004  0.000  0.000  0.000  0.000  0.000  0.000  0.006
   10  0.000  0.011  0.002  0.001  0.000  0.000  0.000  0.000  0.000  0.014
   11  0.000  0.000  0.004  0.002  0.000  0.000  0.000  0.000  0.000  0.006
   12  0.000  0.011  0.002  0.001  0.000  0.000  0.000  0.000  0.000  0.014
   13  0.000  0.000  0.006  0.032  0.000  0.000  0.000  0.000  0.000  0.038
   14  0.000  0.032  0.006  0.000  0.000  0.000  0.000  0.000  0.000  0.038
   15  0.000  0.001  0.002  0.011  0.000  0.000  0.000  0.000  0.000  0.014
   16  0.000  0.001  0.002  0.011  0.000  0.000  0.000  0.000  0.000  0.014
   17  0.000  0.000  0.004  0.002  0.000  0.000  0.000  0.000  0.000  0.006
   18  0.000  0.001  0.002  0.011  0.000  0.000  0.000  0.000  0.000  0.014
   19  0.000  0.001  0.002  0.011  0.000  0.000  0.000  0.000  0.000  0.014
   20  0.000  0.011  0.002  0.001  0.000  0.000  0.000  0.000  0.000  0.014
   21  0.000  0.011  0.002  0.001  0.000  0.000  0.000  0.000  0.000  0.014
   22  0.000  0.000  0.006  0.032  0.000  0.000  0.000  0.000  0.000  0.038
   23  0.000  0.032  0.006  0.000  0.000  0.000  0.000  0.000  0.000  0.038
   24  0.000  0.011  0.002  0.001  0.000  0.000  0.000  0.000  0.000  0.014
   25  0.000  0.000  0.006  0.032  0.000  0.000  0.000  0.000  0.000  0.038
   26  0.000  0.011  0.002  0.001  0.000  0.000  0.000  0.000  0.000  0.014
   27  0.000  0.000  0.006  0.032  0.000  0.000  0.000  0.000  0.000  0.038
   28  0.000  0.001  0.002  0.011  0.000  0.000  0.000  0.000  0.000  0.014
   29  0.000  0.032  0.006  0.000  0.000  0.000  0.000  0.000  0.000  0.038
   30  0.000  0.002  0.004  0.000  0.000  0.000  0.000  0.000  0.000  0.006
   31  0.000  0.001  0.002  0.011  0.000  0.000  0.000  0.000  0.000  0.014
   32  0.000  0.002  0.004  0.000  0.000  0.000  0.000  0.000  0.000  0.006
   33  0.010  0.000  0.002  0.002  0.000  0.000  0.000  0.000  0.000  0.014
   34  0.010  0.002  0.002  0.000  0.000  0.000  0.000  0.000  0.000  0.014
   35  0.010  0.002  0.002  0.000  0.000  0.000  0.000  0.000  0.000  0.014
   36  0.010  0.000  0.002  0.002  0.000  0.000  0.000  0.000  0.000  0.014
   37  0.010  0.002  0.002  0.000  0.000  0.000  0.000  0.000  0.000  0.014
   38  0.010  0.000  0.002  0.002  0.000  0.000  0.000  0.000  0.000  0.014
   39  0.010  0.000  0.002  0.002  0.000  0.000  0.000  0.000  0.000  0.014
   40  0.010  0.002  0.002  0.000  0.000  0.000  0.000  0.000  0.000  0.014
tot    0.080  0.242  0.122  0.242  0.000  0.000  0.001  0.000  0.000  0.687
```

In LAK, on a 3×3×3 mesh, the highest filled level is at 0.4302 eV. The settings and the last cycles are below, and then, as a sample of VASP's projections, those of the highest filled band at the first k-point. The atoms are 32 Br, 8 Te, in that order.

```
ENCUT = 500
ISMEAR = 0
SIGMA = 0.03
METAGGA = LAK
LORBIT = 1
RWIGS = 1.2 1.38

       N       E                     dE             d eps       ncg     rms          rms(c)
DAV:   8     0.791472968785E+03    0.64186E-04   -0.12563E-04  1768   0.341E-02    0.231E-01
DAV:   9     0.791472972503E+03    0.37177E-05   -0.83038E-05  1248   0.226E-02
   1 F= 0.79147297E+03 E0= 0.79147297E+03  d E =-.940476E-11

band   136 # energy    0.41274700 # occ.  2.00000000
ion      s     py     pz     px    dxy    dyz    dz2    dxz  x2-y2    tot
    1  0.000  0.001  0.001  0.011  0.000  0.000  0.000  0.000  0.000  0.014
    2  0.000  0.001  0.004  0.000  0.000  0.000  0.000  0.000  0.000  0.005
    3  0.000  0.001  0.001  0.011  0.000  0.000  0.000  0.000  0.000  0.014
    4  0.000  0.000  0.004  0.001  0.000  0.000  0.000  0.000  0.000  0.005
    5  0.000  0.011  0.001  0.001  0.000  0.000  0.000  0.000  0.000  0.014
    6  0.000  0.011  0.001  0.001  0.000  0.000  0.000  0.000  0.000  0.014
    7  0.000  0.032  0.007  0.000  0.000  0.000  0.000  0.000  0.000  0.038
    8  0.000  0.000  0.004  0.001  0.000  0.000  0.000  0.000  0.000  0.005
    9  0.000  0.001  0.004  0.000  0.000  0.000  0.000  0.000  0.000  0.005
   10  0.000  0.011  0.001  0.001  0.000  0.000  0.000  0.000  0.000  0.014
   11  0.000  0.000  0.004  0.001  0.000  0.000  0.000  0.000  0.000  0.005
   12  0.000  0.011  0.001  0.001  0.000  0.000  0.000  0.000  0.000  0.014
   13  0.000  0.000  0.007  0.032  0.000  0.000  0.000  0.000  0.000  0.038
   14  0.000  0.032  0.007  0.000  0.000  0.000  0.000  0.000  0.000  0.038
   15  0.000  0.001  0.001  0.011  0.000  0.000  0.000  0.000  0.000  0.014
   16  0.000  0.001  0.001  0.011  0.000  0.000  0.000  0.000  0.000  0.014
   17  0.000  0.000  0.004  0.001  0.000  0.000  0.000  0.000  0.000  0.005
   18  0.000  0.001  0.001  0.011  0.000  0.000  0.000  0.000  0.000  0.014
   19  0.000  0.001  0.001  0.011  0.000  0.000  0.000  0.000  0.000  0.014
   20  0.000  0.011  0.001  0.001  0.000  0.000  0.000  0.000  0.000  0.014
   21  0.000  0.011  0.001  0.001  0.000  0.000  0.000  0.000  0.000  0.014
   22  0.000  0.000  0.007  0.032  0.000  0.000  0.000  0.000  0.000  0.038
   23  0.000  0.032  0.007  0.000  0.000  0.000  0.000  0.000  0.000  0.038
   24  0.000  0.011  0.001  0.001  0.000  0.000  0.000  0.000  0.000  0.014
   25  0.000  0.000  0.007  0.032  0.000  0.000  0.000  0.000  0.000  0.038
   26  0.000  0.011  0.001  0.001  0.000  0.000  0.000  0.000  0.000  0.014
   27  0.000  0.000  0.007  0.032  0.000  0.000  0.000  0.000  0.000  0.038
   28  0.000  0.001  0.001  0.011  0.000  0.000  0.000  0.000  0.000  0.014
   29  0.000  0.032  0.007  0.000  0.000  0.000  0.000  0.000  0.000  0.038
   30  0.000  0.001  0.004  0.000  0.000  0.000  0.000  0.000  0.000  0.005
   31  0.000  0.001  0.001  0.011  0.000  0.000  0.000  0.000  0.000  0.014
   32  0.000  0.001  0.004  0.000  0.000  0.000  0.000  0.000  0.000  0.005
   33  0.010  0.000  0.002  0.002  0.000  0.000  0.000  0.000  0.000  0.015
   34  0.010  0.002  0.002  0.000  0.000  0.000  0.000  0.000  0.000  0.015
   35  0.010  0.002  0.002  0.000  0.000  0.000  0.000  0.000  0.000  0.015
   36  0.010  0.000  0.002  0.002  0.000  0.000  0.000  0.000  0.000  0.015
   37  0.010  0.002  0.002  0.000  0.000  0.000  0.000  0.000  0.000  0.015
   38  0.010  0.000  0.002  0.002  0.000  0.000  0.000  0.000  0.000  0.015
   39  0.010  0.000  0.002  0.002  0.000  0.000  0.000  0.000  0.000  0.015
   40  0.010  0.002  0.002  0.000  0.000  0.000  0.000  0.000  0.000  0.015
tot    0.083  0.240  0.123  0.240  0.000  0.000  0.001  0.000  0.000  0.687
```

The filled states of r²SCAN, per eV and atom, summed from VASP's projections with a Gaussian of standard deviation 0.15 eV, and the two spectra in barns per eV and atom, are below. Rows with next to no filled states are left out.

| Binding energy (eV) | Br s | Br p | Br d | Te s | Te p | Te d | At 1.5 keV | At 6 keV |
| --- | --- | --- | --- | --- | --- | --- | --- | --- |
| -0.4 | 0.000 | 0.001 | 0.000 | 0.000 | 0.000 | 0.000 | 31.7 | 1.01 |
| -0.2 | 0.000 | 0.032 | 0.000 | 0.005 | 0.001 | 0.000 | 130 | 4.09 |
| 0.0 | 0.000 | 0.182 | 0.000 | 0.025 | 0.007 | 0.000 | 363 | 11.1 |
| 0.2 | 0.000 | 0.490 | 0.000 | 0.048 | 0.015 | 0.001 | 731 | 21.8 |
| 0.4 | 0.000 | 0.923 | 0.000 | 0.049 | 0.016 | 0.002 | 1120 | 32.4 |
| 0.6 | 0.001 | 1.141 | 0.000 | 0.022 | 0.009 | 0.004 | 1380 | 38.9 |
| 0.8 | 0.002 | 1.198 | 0.000 | 0.010 | 0.007 | 0.008 | 1470 | 40.8 |
| 1.0 | 0.003 | 1.138 | 0.000 | 0.006 | 0.008 | 0.012 | 1430 | 39.4 |
| 1.2 | 0.003 | 1.042 | 0.000 | 0.005 | 0.009 | 0.015 | 1310 | 36 |
| 1.4 | 0.003 | 0.868 | 0.000 | 0.004 | 0.009 | 0.015 | 1160 | 31.9 |
| 1.6 | 0.003 | 0.776 | 0.000 | 0.004 | 0.011 | 0.016 | 1040 | 28.7 |
| 1.8 | 0.003 | 0.744 | 0.000 | 0.004 | 0.013 | 0.017 | 965 | 26.7 |
| 2.0 | 0.003 | 0.715 | 0.000 | 0.003 | 0.013 | 0.017 | 875 | 24.2 |
| 2.2 | 0.003 | 0.614 | 0.000 | 0.003 | 0.009 | 0.015 | 693 | 19.2 |
| 2.4 | 0.001 | 0.297 | 0.000 | 0.001 | 0.003 | 0.007 | 420 | 11.6 |
| 2.6 | 0.000 | 0.057 | 0.000 | 0.000 | 0.000 | 0.001 | 175 | 4.81 |
| 2.8 | 0.000 | 0.004 | 0.000 | 0.000 | 0.000 | 0.000 | 46.8 | 1.29 |
| 3.6 | 0.001 | 0.012 | 0.000 | 0.000 | 0.009 | 0.000 | 131 | 4.64 |
| 3.8 | 0.007 | 0.124 | 0.002 | 0.001 | 0.092 | 0.001 | 383 | 13.6 |
| 4.0 | 0.024 | 0.388 | 0.006 | 0.003 | 0.278 | 0.003 | 716 | 25.4 |
| 4.2 | 0.037 | 0.520 | 0.007 | 0.003 | 0.360 | 0.005 | 905 | 32.1 |
| 4.4 | 0.031 | 0.433 | 0.005 | 0.002 | 0.294 | 0.004 | 827 | 29.3 |
| 4.6 | 0.017 | 0.257 | 0.003 | 0.001 | 0.175 | 0.002 | 590 | 20.9 |
| 4.8 | 0.011 | 0.160 | 0.002 | 0.000 | 0.110 | 0.001 | 343 | 12.1 |
| 5.0 | 0.003 | 0.039 | 0.001 | 0.000 | 0.027 | 0.000 | 152 | 5.38 |
| 5.2 | 0.000 | 0.002 | 0.000 | 0.000 | 0.002 | 0.000 | 45.1 | 1.59 |
| 10.0 | 0.006 | 0.001 | 0.000 | 0.011 | 0.000 | 0.000 | 86.1 | 5.43 |
| 10.2 | 0.048 | 0.009 | 0.001 | 0.092 | 0.000 | 0.000 | 244 | 15.4 |
| 10.4 | 0.128 | 0.025 | 0.002 | 0.260 | 0.000 | 0.000 | 444 | 28 |
| 10.6 | 0.188 | 0.038 | 0.003 | 0.407 | 0.000 | 0.000 | 511 | 32.3 |
| 10.8 | 0.082 | 0.017 | 0.001 | 0.181 | 0.000 | 0.000 | 354 | 22.3 |
| 11.0 | 0.007 | 0.002 | 0.000 | 0.016 | 0.000 | 0.000 | 141 | 8.91 |
| 13.4 | 0.001 | 0.000 | 0.000 | 0.000 | 0.000 | 0.000 | 61 | 3.68 |
| 13.6 | 0.042 | 0.000 | 0.000 | 0.000 | 0.000 | 0.000 | 288 | 17.3 |
| 13.8 | 0.414 | 0.000 | 0.000 | 0.000 | 0.002 | 0.002 | 833 | 50.1 |
| 14.0 | 1.191 | 0.002 | 0.000 | 0.001 | 0.014 | 0.005 | 1530 | 92.1 |
| 14.2 | 1.723 | 0.005 | 0.000 | 0.001 | 0.034 | 0.007 | 1800 | 108 |
| 14.4 | 0.932 | 0.003 | 0.000 | 0.001 | 0.021 | 0.004 | 1310 | 78.8 |
| 14.6 | 0.135 | 0.000 | 0.000 | 0.000 | 0.003 | 0.001 | 588 | 35.3 |
| 14.8 | 0.007 | 0.000 | 0.000 | 0.001 | 0.000 | 0.000 | 226 | 13.6 |
| 15.0 | 0.072 | 0.002 | 0.000 | 0.023 | 0.001 | 0.000 | 285 | 17.4 |
| 15.2 | 0.361 | 0.009 | 0.001 | 0.115 | 0.005 | 0.000 | 504 | 30.9 |
| 15.4 | 0.428 | 0.011 | 0.001 | 0.138 | 0.006 | 0.000 | 556 | 34.1 |
| 15.6 | 0.170 | 0.004 | 0.001 | 0.056 | 0.002 | 0.000 | 365 | 22.4 |
| 15.8 | 0.023 | 0.001 | 0.000 | 0.008 | 0.000 | 0.000 | 144 | 8.83 |
| 16.0 | 0.001 | 0.000 | 0.000 | 0.000 | 0.000 | 0.000 | 34.3 | 2.1 |

The peaks at 1.5 keV are below. A peak's place in LAK is the energy that has the same share of the electrons above it.

| Phase | Binding energy (eV) | In LAK (eV) | Height (b/eV per atom) | Made of |
| --- | --- | --- | --- | --- |
| TeBr4 | 0.8 ± 0.1 | 0.9 | 1470 | Br p 98% |
| TeBr4 | 4.2 ± <0.1 | 4.2 | 905 | Br p 59%, Te p 36% |
| TeBr4 | 10.6 ± <0.1 | 10.6 | 511 | Te s 57%, Br s 36% |
| TeBr4 | 14.2 ± 0.1 | 14.3 | 1800 | Br s 98% |
| TeBr4 | 15.3 ± 0.1 | 15.4 | 565 | Br s 79%, Te s 19% |

### ErBr3, a competing phase

In r²SCAN, on a 4×5×5 mesh, the highest filled level is at -1.0654 eV. The settings and the last cycles are below, and then, as a sample of VASP's projections, those of the highest filled band at the first k-point. The atoms are 6 Br, 2 Er, in that order.

```
ENCUT = 500
ISMEAR = 0
SIGMA = 0.03
METAGGA = R2SCAN
LORBIT = 1
RWIGS = 1.2 1.45

       N       E                     dE             d eps       ncg     rms          rms(c)
DAV:   5    -0.164566076579E+03    0.16279E-03   -0.97362E-04  4484   0.200E-01    0.211E-02
DAV:   6    -0.164566081110E+03   -0.45313E-05   -0.63304E-05  3816   0.615E-02
   1 F= -.16456608E+03 E0= -.16456608E+03  d E =-.290543E-27

band    30 # energy   -1.06539321 # occ.  2.00000000
ion      s     py     pz     px    dxy    dyz    dz2    dxz  x2-y2    tot
    1  0.000  0.001  0.116  0.000  0.000  0.000  0.000  0.000  0.000  0.118
    2  0.000  0.001  0.116  0.000  0.000  0.000  0.000  0.000  0.000  0.118
    3  0.000  0.000  0.084  0.004  0.000  0.000  0.000  0.000  0.000  0.088
    4  0.000  0.000  0.084  0.004  0.000  0.000  0.000  0.000  0.000  0.088
    5  0.000  0.001  0.116  0.000  0.000  0.000  0.000  0.000  0.000  0.118
    6  0.000  0.001  0.116  0.000  0.000  0.000  0.000  0.000  0.000  0.118
    7  0.000  0.000  0.001  0.000  0.000  0.000  0.000  0.000  0.000  0.002
    8  0.000  0.000  0.001  0.000  0.000  0.000  0.000  0.000  0.000  0.002
tot    0.001  0.004  0.636  0.009  0.000  0.000  0.001  0.000  0.000  0.651
```

In LAK, on a 4×5×5 mesh, the highest filled level is at -1.0307 eV. The settings and the last cycles are below, and then, as a sample of VASP's projections, those of the highest filled band at the first k-point. The atoms are 6 Br, 2 Er, in that order.

```
ENCUT = 500
ISMEAR = 0
SIGMA = 0.03
METAGGA = LAK
LORBIT = 1
RWIGS = 1.2 1.45

       N       E                     dE             d eps       ncg     rms          rms(c)
DAV:  10     0.195163074781E+03    0.20297E-04   -0.11548E-05  1876   0.472E-02    0.155E-02
DAV:  11     0.195163074629E+03   -0.15147E-06   -0.49218E-06  1608   0.640E-02
   1 F= 0.19516307E+03 E0= 0.19516307E+03  d E =-.279790E-13

band    30 # energy   -1.03074852 # occ.  2.00000000
ion      s     py     pz     px    dxy    dyz    dz2    dxz  x2-y2    tot
    1  0.000  0.001  0.116  0.000  0.000  0.000  0.000  0.000  0.000  0.118
    2  0.000  0.001  0.116  0.000  0.000  0.000  0.000  0.000  0.000  0.118
    3  0.000  0.000  0.082  0.005  0.000  0.000  0.000  0.000  0.000  0.087
    4  0.000  0.000  0.082  0.005  0.000  0.000  0.000  0.000  0.000  0.087
    5  0.000  0.001  0.116  0.000  0.000  0.000  0.000  0.000  0.000  0.118
    6  0.000  0.001  0.116  0.000  0.000  0.000  0.000  0.000  0.000  0.118
    7  0.000  0.000  0.001  0.000  0.000  0.000  0.000  0.000  0.000  0.002
    8  0.000  0.000  0.001  0.000  0.000  0.000  0.000  0.000  0.000  0.002
tot    0.001  0.005  0.630  0.010  0.000  0.000  0.001  0.000  0.000  0.648
```

The filled states of r²SCAN, per eV and atom, summed from VASP's projections with a Gaussian of standard deviation 0.15 eV, and the two spectra in barns per eV and atom, are below. Rows with next to no filled states are left out.

| Binding energy (eV) | Br s | Br p | Br d | Er s | Er p | Er d | At 1.5 keV | At 6 keV |
| --- | --- | --- | --- | --- | --- | --- | --- | --- |
| -0.4 | 0.000 | 0.001 | 0.000 | 0.000 | 0.000 | 0.000 | 33 | 0.903 |
| -0.2 | 0.000 | 0.026 | 0.000 | 0.000 | 0.000 | 0.000 | 160 | 4.38 |
| 0.0 | 0.000 | 0.239 | 0.000 | 0.000 | 0.001 | 0.002 | 488 | 13.4 |
| 0.2 | 0.001 | 0.821 | 0.001 | 0.000 | 0.005 | 0.010 | 975 | 26.8 |
| 0.4 | 0.002 | 1.225 | 0.001 | 0.001 | 0.010 | 0.018 | 1360 | 37.5 |
| 0.6 | 0.003 | 1.169 | 0.002 | 0.001 | 0.014 | 0.023 | 1460 | 40.6 |
| 0.8 | 0.004 | 1.027 | 0.002 | 0.001 | 0.017 | 0.029 | 1370 | 38.4 |
| 1.0 | 0.005 | 0.888 | 0.002 | 0.002 | 0.017 | 0.036 | 1230 | 34.6 |
| 1.2 | 0.006 | 0.761 | 0.002 | 0.002 | 0.015 | 0.044 | 1120 | 31.8 |
| 1.4 | 0.006 | 0.720 | 0.002 | 0.002 | 0.016 | 0.060 | 1130 | 32 |
| 1.6 | 0.006 | 0.843 | 0.004 | 0.003 | 0.018 | 0.098 | 1240 | 35.2 |
| 1.8 | 0.006 | 1.016 | 0.005 | 0.003 | 0.023 | 0.132 | 1330 | 37.8 |
| 2.0 | 0.005 | 0.888 | 0.003 | 0.002 | 0.025 | 0.098 | 1260 | 36.1 |
| 2.2 | 0.004 | 0.791 | 0.002 | 0.004 | 0.023 | 0.080 | 1050 | 30.3 |
| 2.4 | 0.005 | 0.448 | 0.001 | 0.013 | 0.009 | 0.043 | 788 | 23.3 |
| 2.6 | 0.011 | 0.367 | 0.002 | 0.037 | 0.002 | 0.018 | 610 | 18.9 |
| 2.8 | 0.010 | 0.401 | 0.002 | 0.048 | 0.001 | 0.014 | 491 | 15.7 |
| 3.0 | 0.004 | 0.220 | 0.001 | 0.027 | 0.000 | 0.007 | 320 | 10.3 |
| 3.2 | 0.001 | 0.038 | 0.000 | 0.005 | 0.000 | 0.001 | 139 | 4.49 |
| 3.4 | 0.000 | 0.002 | 0.000 | 0.000 | 0.000 | 0.000 | 37.1 | 1.2 |
| 12.8 | 0.001 | 0.000 | 0.000 | 0.000 | 0.000 | 0.000 | 117 | 7.06 |
| 13.0 | 0.068 | 0.000 | 0.000 | 0.000 | 0.001 | 0.000 | 550 | 33.1 |
| 13.2 | 0.830 | 0.001 | 0.000 | 0.000 | 0.013 | 0.004 | 1460 | 87.9 |
| 13.4 | 2.232 | 0.004 | 0.000 | 0.002 | 0.029 | 0.015 | 2240 | 135 |
| 13.6 | 1.615 | 0.003 | 0.000 | 0.005 | 0.016 | 0.012 | 2050 | 124 |
| 13.8 | 0.617 | 0.002 | 0.000 | 0.006 | 0.004 | 0.002 | 1210 | 72.8 |
| 14.0 | 0.183 | 0.001 | 0.000 | 0.003 | 0.001 | 0.000 | 496 | 29.9 |
| 14.2 | 0.020 | 0.000 | 0.000 | 0.000 | 0.000 | 0.000 | 146 | 8.79 |
| 14.4 | 0.001 | 0.000 | 0.000 | 0.000 | 0.000 | 0.000 | 29.1 | 1.76 |
| 23.6 | 0.000 | 0.000 | 0.000 | 0.000 | 0.007 | 0.000 | 461 | 28.3 |
| 23.8 | 0.001 | 0.000 | 0.000 | 0.000 | 0.292 | 0.000 | 1780 | 109 |
| 24.0 | 0.005 | 0.003 | 0.000 | 0.000 | 2.353 | 0.000 | 3760 | 231 |
| 24.2 | 0.010 | 0.005 | 0.000 | 0.000 | 3.495 | 0.000 | 4330 | 266 |
| 24.4 | 0.003 | 0.001 | 0.000 | 0.000 | 0.956 | 0.000 | 2730 | 167 |
| 24.6 | 0.000 | 0.000 | 0.000 | 0.000 | 0.048 | 0.000 | 935 | 57.5 |

The peaks at 1.5 keV are below. A peak's place in LAK is the energy that has the same share of the electrons above it.

| Phase | Binding energy (eV) | In LAK (eV) | Height (b/eV per atom) | Made of |
| --- | --- | --- | --- | --- |
| ErBr3 | 0.6 ± <0.1 | 0.6 | 1460 | Br p 96% |
| ErBr3 | 1.8 ± <0.1 | 1.8 | 1330 | Br p 87% |
| ErBr3 | 13.5 ± <0.1 | 13.5 | 2280 | Br s 98% |
| ErBr3 | 24.1 ± 0.1 | 24.0 | 4360 | Er p 100% |

### KEr2Cl7, a competing phase

In r²SCAN, on a 4×2×2 mesh, the highest filled level is at 0.2507 eV. The settings and the last cycles are below, and then, as a sample of VASP's projections, those of the highest filled band at the first k-point. The atoms are 28 Cl, 4 K, 8 Er, in that order.

```
ENCUT = 500
ISMEAR = 0
SIGMA = 0.03
METAGGA = R2SCAN
LORBIT = 1
RWIGS = 1.1 1.45 1.45

       N       E                     dE             d eps       ncg     rms          rms(c)
DAV:   6    -0.576953634941E+03   -0.59384E-04   -0.49698E-04  6176   0.127E-01    0.748E-02
DAV:   7    -0.576953604890E+03    0.30051E-04   -0.84404E-05  4016   0.700E-02
   1 F= -.57695360E+03 E0= -.57695360E+03  d E =-.296157E-11

band   152 # energy    0.25065931 # occ.  2.00000000
ion      s     py     pz     px    dxy    dyz    dz2    dxz  x2-y2    tot
    1  0.000  0.000  0.005  0.011  0.000  0.000  0.000  0.000  0.000  0.016
    2  0.000  0.000  0.005  0.011  0.000  0.000  0.000  0.000  0.000  0.016
    3  0.000  0.000  0.005  0.011  0.000  0.000  0.000  0.000  0.000  0.016
    4  0.000  0.000  0.005  0.011  0.000  0.000  0.000  0.000  0.000  0.016
    5  0.000  0.023  0.001  0.004  0.000  0.000  0.000  0.000  0.000  0.028
    6  0.000  0.023  0.001  0.004  0.000  0.000  0.000  0.000  0.000  0.028
    7  0.000  0.023  0.001  0.004  0.000  0.000  0.000  0.000  0.000  0.028
    8  0.000  0.023  0.001  0.004  0.000  0.000  0.000  0.000  0.000  0.028
    9  0.000  0.005  0.001  0.000  0.000  0.000  0.000  0.000  0.000  0.006
   10  0.000  0.005  0.001  0.000  0.000  0.000  0.000  0.000  0.000  0.006
   11  0.000  0.005  0.001  0.000  0.000  0.000  0.000  0.000  0.000  0.006
   12  0.000  0.005  0.001  0.000  0.000  0.000  0.000  0.000  0.000  0.006
   13  0.000  0.022  0.000  0.009  0.000  0.000  0.000  0.000  0.000  0.031
   14  0.000  0.022  0.000  0.009  0.000  0.000  0.000  0.000  0.000  0.031
   15  0.000  0.022  0.000  0.009  0.000  0.000  0.000  0.000  0.000  0.031
   16  0.000  0.022  0.000  0.009  0.000  0.000  0.000  0.000  0.000  0.031
   17  0.000  0.032  0.011  0.007  0.000  0.000  0.000  0.000  0.000  0.051
   18  0.000  0.032  0.011  0.007  0.000  0.000  0.000  0.000  0.000  0.051
   19  0.000  0.032  0.011  0.007  0.000  0.000  0.000  0.000  0.000  0.051
   20  0.000  0.032  0.011  0.007  0.000  0.000  0.000  0.000  0.000  0.051
   21  0.000  0.003  0.001  0.000  0.000  0.000  0.000  0.000  0.000  0.004
   22  0.000  0.003  0.001  0.000  0.000  0.000  0.000  0.000  0.000  0.004
   23  0.000  0.003  0.001  0.000  0.000  0.000  0.000  0.000  0.000  0.004
   24  0.000  0.003  0.001  0.000  0.000  0.000  0.000  0.000  0.000  0.004
   25  0.000  0.001  0.013  0.018  0.000  0.000  0.000  0.000  0.000  0.032
   26  0.000  0.001  0.013  0.018  0.000  0.000  0.000  0.000  0.000  0.032
   27  0.000  0.001  0.013  0.018  0.000  0.000  0.000  0.000  0.000  0.032
   28  0.000  0.001  0.013  0.018  0.000  0.000  0.000  0.000  0.000  0.032
   29  0.000  0.000  0.000  0.000  0.000  0.000  0.000  0.000  0.000  0.000
   30  0.000  0.000  0.000  0.000  0.000  0.000  0.000  0.000  0.000  0.000
   31  0.000  0.000  0.000  0.000  0.000  0.000  0.000  0.000  0.000  0.000
   32  0.000  0.000  0.000  0.000  0.000  0.000  0.000  0.000  0.000  0.000
   33  0.000  0.000  0.000  0.000  0.000  0.000  0.000  0.000  0.000  0.001
   34  0.000  0.000  0.000  0.000  0.000  0.000  0.000  0.000  0.000  0.001
   35  0.000  0.000  0.000  0.000  0.000  0.000  0.000  0.000  0.000  0.001
   36  0.000  0.000  0.000  0.000  0.000  0.000  0.000  0.000  0.000  0.001
   37  0.000  0.000  0.000  0.000  0.000  0.000  0.000  0.000  0.000  0.001
   38  0.000  0.000  0.000  0.000  0.000  0.000  0.000  0.000  0.000  0.001
   39  0.000  0.000  0.000  0.000  0.000  0.000  0.000  0.000  0.000  0.001
   40  0.000  0.000  0.000  0.000  0.000  0.000  0.000  0.000  0.000  0.001
tot    0.001  0.345  0.132  0.198  0.001  0.001  0.000  0.001  0.003  0.682
```

In LAK, on a 4×2×2 mesh, the highest filled level is at 0.2076 eV. The settings and the last cycles are below, and then, as a sample of VASP's projections, those of the highest filled band at the first k-point. The atoms are 28 Cl, 4 K, 8 Er, in that order.

```
ENCUT = 500
ISMEAR = 0
SIGMA = 0.03
METAGGA = LAK
LORBIT = 1
RWIGS = 1.1 1.45 1.45

       N       E                     dE             d eps       ncg     rms          rms(c)
DAV:   7     0.341499239634E+03   -0.50189E-04   -0.97395E-04  7584   0.165E-01    0.579E-02
DAV:   8     0.341499244018E+03    0.43837E-05   -0.29509E-05  3552   0.607E-02
   1 F= 0.34149924E+03 E0= 0.34149924E+03  d E =-.402587E-18

band   152 # energy    0.20757691 # occ.  2.00000000
ion      s     py     pz     px    dxy    dyz    dz2    dxz  x2-y2    tot
    1  0.000  0.000  0.005  0.011  0.000  0.000  0.000  0.000  0.000  0.016
    2  0.000  0.000  0.005  0.011  0.000  0.000  0.000  0.000  0.000  0.016
    3  0.000  0.000  0.005  0.011  0.000  0.000  0.000  0.000  0.000  0.016
    4  0.000  0.000  0.005  0.011  0.000  0.000  0.000  0.000  0.000  0.016
    5  0.000  0.022  0.001  0.005  0.000  0.000  0.000  0.000  0.000  0.028
    6  0.000  0.022  0.001  0.005  0.000  0.000  0.000  0.000  0.000  0.028
    7  0.000  0.022  0.001  0.005  0.000  0.000  0.000  0.000  0.000  0.028
    8  0.000  0.022  0.001  0.005  0.000  0.000  0.000  0.000  0.000  0.028
    9  0.000  0.005  0.001  0.000  0.000  0.000  0.000  0.000  0.000  0.006
   10  0.000  0.005  0.001  0.000  0.000  0.000  0.000  0.000  0.000  0.006
   11  0.000  0.005  0.001  0.000  0.000  0.000  0.000  0.000  0.000  0.006
   12  0.000  0.005  0.001  0.000  0.000  0.000  0.000  0.000  0.000  0.006
   13  0.000  0.022  0.000  0.009  0.000  0.000  0.000  0.000  0.000  0.031
   14  0.000  0.022  0.000  0.009  0.000  0.000  0.000  0.000  0.000  0.031
   15  0.000  0.022  0.000  0.009  0.000  0.000  0.000  0.000  0.000  0.031
   16  0.000  0.022  0.000  0.009  0.000  0.000  0.000  0.000  0.000  0.031
   17  0.000  0.032  0.011  0.007  0.000  0.000  0.000  0.000  0.000  0.051
   18  0.000  0.032  0.011  0.007  0.000  0.000  0.000  0.000  0.000  0.051
   19  0.000  0.032  0.011  0.007  0.000  0.000  0.000  0.000  0.000  0.051
   20  0.000  0.032  0.011  0.007  0.000  0.000  0.000  0.000  0.000  0.051
   21  0.000  0.003  0.001  0.000  0.000  0.000  0.000  0.000  0.000  0.003
   22  0.000  0.003  0.001  0.000  0.000  0.000  0.000  0.000  0.000  0.003
   23  0.000  0.003  0.001  0.000  0.000  0.000  0.000  0.000  0.000  0.003
   24  0.000  0.003  0.001  0.000  0.000  0.000  0.000  0.000  0.000  0.003
   25  0.000  0.001  0.013  0.019  0.000  0.000  0.000  0.000  0.000  0.033
   26  0.000  0.001  0.013  0.019  0.000  0.000  0.000  0.000  0.000  0.033
   27  0.000  0.001  0.013  0.019  0.000  0.000  0.000  0.000  0.000  0.033
   28  0.000  0.001  0.013  0.019  0.000  0.000  0.000  0.000  0.000  0.033
   29  0.000  0.000  0.000  0.000  0.000  0.000  0.000  0.000  0.000  0.000
   30  0.000  0.000  0.000  0.000  0.000  0.000  0.000  0.000  0.000  0.000
   31  0.000  0.000  0.000  0.000  0.000  0.000  0.000  0.000  0.000  0.000
   32  0.000  0.000  0.000  0.000  0.000  0.000  0.000  0.000  0.000  0.000
   33  0.000  0.000  0.000  0.000  0.000  0.000  0.000  0.000  0.000  0.001
   34  0.000  0.000  0.000  0.000  0.000  0.000  0.000  0.000  0.000  0.001
   35  0.000  0.000  0.000  0.000  0.000  0.000  0.000  0.000  0.000  0.001
   36  0.000  0.000  0.000  0.000  0.000  0.000  0.000  0.000  0.000  0.001
   37  0.000  0.000  0.000  0.000  0.000  0.000  0.000  0.000  0.000  0.001
   38  0.000  0.000  0.000  0.000  0.000  0.000  0.000  0.000  0.000  0.001
   39  0.000  0.000  0.000  0.000  0.000  0.000  0.000  0.000  0.000  0.001
   40  0.000  0.000  0.000  0.000  0.000  0.000  0.000  0.000  0.000  0.001
tot    0.001  0.340  0.130  0.204  0.001  0.001  0.000  0.001  0.003  0.681
```

The filled states of r²SCAN, per eV and atom, summed from VASP's projections with a Gaussian of standard deviation 0.15 eV, and the two spectra in barns per eV and atom, are below. Rows with next to no filled states are left out.

| Binding energy (eV) | Cl s | Cl p | K s | K p | Er s | Er p | Er d | At 1.5 keV | At 6 keV |
| --- | --- | --- | --- | --- | --- | --- | --- | --- | --- |
| -0.4 | 0.000 | 0.002 | 0.000 | 0.000 | 0.000 | 0.000 | 0.000 | 23.1 | 0.274 |
| -0.2 | 0.000 | 0.051 | 0.000 | 0.000 | 0.000 | 0.000 | 0.001 | 98.7 | 1.18 |
| 0.0 | 0.000 | 0.398 | 0.000 | 0.000 | 0.000 | 0.002 | 0.005 | 260 | 3.12 |
| 0.2 | 0.001 | 0.939 | 0.000 | 0.001 | 0.000 | 0.006 | 0.013 | 451 | 5.49 |
| 0.4 | 0.002 | 1.121 | 0.000 | 0.002 | 0.001 | 0.007 | 0.023 | 573 | 7.11 |
| 0.6 | 0.003 | 1.076 | 0.000 | 0.002 | 0.001 | 0.008 | 0.030 | 597 | 7.61 |
| 0.8 | 0.003 | 0.987 | 0.000 | 0.002 | 0.002 | 0.008 | 0.034 | 553 | 7.29 |
| 1.0 | 0.003 | 0.767 | 0.000 | 0.002 | 0.001 | 0.008 | 0.030 | 481 | 6.57 |
| 1.2 | 0.003 | 0.615 | 0.000 | 0.001 | 0.001 | 0.007 | 0.034 | 433 | 6.2 |
| 1.4 | 0.004 | 0.681 | 0.000 | 0.001 | 0.002 | 0.010 | 0.040 | 437 | 6.54 |
| 1.6 | 0.006 | 0.743 | 0.001 | 0.002 | 0.003 | 0.013 | 0.039 | 458 | 7.12 |
| 1.8 | 0.007 | 0.738 | 0.001 | 0.002 | 0.003 | 0.014 | 0.040 | 464 | 7.44 |
| 2.0 | 0.006 | 0.658 | 0.001 | 0.002 | 0.004 | 0.014 | 0.041 | 460 | 7.61 |
| 2.2 | 0.005 | 0.663 | 0.000 | 0.002 | 0.004 | 0.016 | 0.052 | 473 | 8.02 |
| 2.4 | 0.004 | 0.786 | 0.001 | 0.002 | 0.005 | 0.018 | 0.071 | 479 | 8.28 |
| 2.6 | 0.005 | 0.654 | 0.001 | 0.002 | 0.009 | 0.014 | 0.057 | 424 | 7.57 |
| 2.8 | 0.007 | 0.421 | 0.000 | 0.001 | 0.020 | 0.006 | 0.026 | 323 | 6.16 |
| 3.0 | 0.007 | 0.321 | 0.000 | 0.001 | 0.025 | 0.002 | 0.013 | 226 | 4.64 |
| 3.2 | 0.003 | 0.196 | 0.000 | 0.000 | 0.019 | 0.001 | 0.006 | 141 | 3.07 |
| 3.4 | 0.001 | 0.074 | 0.000 | 0.000 | 0.008 | 0.000 | 0.002 | 70.7 | 1.59 |
| 3.6 | 0.000 | 0.013 | 0.000 | 0.000 | 0.001 | 0.000 | 0.000 | 25.6 | 0.587 |
| 3.8 | 0.000 | 0.001 | 0.000 | 0.000 | 0.000 | 0.000 | 0.000 | 6.25 | 0.146 |
| 10.8 | 0.000 | 0.000 | 0.000 | 0.009 | 0.000 | 0.000 | 0.000 | 124 | 1.5 |
| 11.0 | 0.003 | 0.000 | 0.000 | 0.264 | 0.000 | 0.000 | 0.000 | 395 | 4.8 |
| 11.2 | 0.013 | 0.001 | 0.000 | 1.268 | 0.000 | 0.000 | 0.000 | 685 | 8.31 |
| 11.4 | 0.011 | 0.001 | 0.000 | 1.058 | 0.000 | 0.000 | 0.000 | 642 | 7.79 |
| 11.6 | 0.001 | 0.000 | 0.000 | 0.153 | 0.000 | 0.000 | 0.000 | 327 | 3.96 |
| 11.8 | 0.000 | 0.000 | 0.000 | 0.004 | 0.000 | 0.000 | 0.000 | 90 | 1.09 |
| 12.8 | 0.004 | 0.000 | 0.000 | 0.000 | 0.000 | 0.000 | 0.000 | 113 | 4.11 |
| 13.0 | 0.112 | 0.000 | 0.000 | 0.000 | 0.000 | 0.001 | 0.001 | 444 | 16.1 |
| 13.2 | 0.681 | 0.001 | 0.000 | 0.003 | 0.000 | 0.006 | 0.005 | 1070 | 39 |
| 13.4 | 1.417 | 0.001 | 0.000 | 0.006 | 0.000 | 0.018 | 0.010 | 1670 | 60.6 |
| 13.6 | 1.459 | 0.001 | 0.000 | 0.009 | 0.001 | 0.023 | 0.010 | 1730 | 62.9 |
| 13.8 | 0.761 | 0.001 | 0.000 | 0.005 | 0.003 | 0.012 | 0.004 | 1270 | 46.2 |
| 14.0 | 0.409 | 0.001 | 0.000 | 0.003 | 0.005 | 0.004 | 0.001 | 741 | 27.1 |
| 14.2 | 0.239 | 0.001 | 0.000 | 0.001 | 0.004 | 0.001 | 0.000 | 383 | 14 |
| 14.4 | 0.055 | 0.000 | 0.000 | 0.000 | 0.001 | 0.000 | 0.000 | 161 | 5.87 |
| 14.6 | 0.003 | 0.000 | 0.000 | 0.000 | 0.000 | 0.000 | 0.000 | 45.9 | 1.68 |
| 23.0 | 0.000 | 0.000 | 0.000 | 0.000 | 0.000 | 0.002 | 0.000 | 261 | 16 |
| 23.2 | 0.000 | 0.000 | 0.000 | 0.000 | 0.000 | 0.134 | 0.000 | 1120 | 68.9 |
| 23.4 | 0.004 | 0.001 | 0.000 | 0.000 | 0.000 | 1.388 | 0.000 | 2660 | 163 |
| 23.6 | 0.011 | 0.003 | 0.000 | 0.000 | 0.000 | 2.855 | 0.000 | 3490 | 214 |
| 23.8 | 0.006 | 0.001 | 0.000 | 0.000 | 0.000 | 1.217 | 0.000 | 2540 | 156 |
| 24.0 | 0.001 | 0.000 | 0.000 | 0.000 | 0.000 | 0.108 | 0.000 | 1020 | 62.7 |
| 24.2 | 0.000 | 0.000 | 0.000 | 0.000 | 0.000 | 0.002 | 0.000 | 228 | 14 |
| 28.2 | 0.000 | 0.000 | 0.020 | 0.000 | 0.000 | 0.000 | 0.000 | 184 | 7.3 |
| 28.4 | 0.000 | 0.000 | 0.241 | 0.000 | 0.000 | 0.000 | 0.000 | 437 | 17.4 |
| 28.6 | 0.000 | 0.000 | 0.499 | 0.000 | 0.000 | 0.000 | 0.000 | 563 | 22.4 |
| 28.8 | 0.000 | 0.000 | 0.175 | 0.000 | 0.000 | 0.000 | 0.000 | 391 | 15.5 |
| 29.0 | 0.000 | 0.000 | 0.010 | 0.000 | 0.000 | 0.000 | 0.000 | 147 | 5.83 |

The peaks at 1.5 keV are below. A peak's place in LAK is the energy that has the same share of the electrons above it.

| Phase | Binding energy (eV) | In LAK (eV) | Height (b/eV per atom) | Made of |
| --- | --- | --- | --- | --- |
| KEr2Cl7 | 0.6 ± <0.1 | 0.6 | 597 | Cl p 91% |
| KEr2Cl7 | 2.3 ± <0.1 | 2.3 | 481 | Cl p 76%, Er d 14% |
| KEr2Cl7 | 11.3 ± <0.1 | 11.3 | 716 | K p 98% |
| KEr2Cl7 | 13.5 ± 0.2 | 13.7 | 1780 | Cl s 97% |
| KEr2Cl7 | 23.6 ± 0.1 | 23.5 | 3490 | Er p 100% |
| KEr2Cl7 | 28.6 ± 0.3 | 28.9 | 563 | K s 100% |

### K2ErBr5, a competing phase

In r²SCAN, on a 4×3×2 mesh, the highest filled level is at 0.2176 eV. The settings and the last cycles are below, and then, as a sample of VASP's projections, those of the highest filled band at the first k-point. The atoms are 8 K, 20 Br, 4 Er, in that order.

```
ENCUT = 500
ISMEAR = 0
SIGMA = 0.03
METAGGA = R2SCAN
LORBIT = 1
RWIGS = 1.45 1.2 1.45

       N       E                     dE             d eps       ncg     rms          rms(c)
DAV:   6    -0.535525804299E+03    0.21810E-03   -0.14559E-03  6560   0.159E-01    0.166E-01
DAV:   7    -0.535525810197E+03   -0.58978E-05   -0.46097E-05  3112   0.750E-02
   1 F= -.53552581E+03 E0= -.53552581E+03  d E =-.338790E-25

band   124 # energy    0.19998830 # occ.  2.00000000
ion      s     py     pz     px    dxy    dyz    dz2    dxz  x2-y2    tot
    1  0.000  0.000  0.000  0.000  0.000  0.000  0.000  0.000  0.000  0.000
    2  0.000  0.000  0.000  0.000  0.000  0.000  0.000  0.000  0.000  0.000
    3  0.000  0.000  0.000  0.000  0.000  0.000  0.000  0.000  0.000  0.000
    4  0.000  0.000  0.000  0.000  0.000  0.000  0.000  0.000  0.000  0.000
    5  0.000  0.000  0.000  0.000  0.000  0.000  0.000  0.000  0.000  0.000
    6  0.000  0.000  0.000  0.000  0.000  0.000  0.000  0.000  0.000  0.000
    7  0.000  0.000  0.000  0.000  0.000  0.000  0.000  0.000  0.000  0.000
    8  0.000  0.000  0.000  0.000  0.000  0.000  0.000  0.000  0.000  0.000
    9  0.000  0.000  0.014  0.000  0.000  0.000  0.000  0.000  0.000  0.014
   10  0.000  0.000  0.014  0.000  0.000  0.000  0.000  0.000  0.000  0.014
   11  0.000  0.000  0.014  0.000  0.000  0.000  0.000  0.000  0.000  0.014
   12  0.000  0.000  0.014  0.000  0.000  0.000  0.000  0.000  0.000  0.014
   13  0.000  0.000  0.040  0.000  0.000  0.000  0.000  0.000  0.000  0.040
   14  0.000  0.000  0.040  0.000  0.000  0.000  0.000  0.000  0.000  0.040
   15  0.000  0.000  0.040  0.000  0.000  0.000  0.000  0.000  0.000  0.040
   16  0.000  0.000  0.040  0.000  0.000  0.000  0.000  0.000  0.000  0.040
   17  0.000  0.000  0.040  0.000  0.000  0.000  0.000  0.000  0.000  0.040
   18  0.000  0.000  0.040  0.000  0.000  0.000  0.000  0.000  0.000  0.040
   19  0.000  0.000  0.040  0.000  0.000  0.000  0.000  0.000  0.000  0.040
   20  0.000  0.000  0.040  0.000  0.000  0.000  0.000  0.000  0.000  0.040
   21  0.000  0.000  0.034  0.002  0.000  0.000  0.000  0.000  0.000  0.036
   22  0.000  0.000  0.034  0.002  0.000  0.000  0.000  0.000  0.000  0.036
   23  0.000  0.000  0.034  0.002  0.000  0.000  0.000  0.000  0.000  0.036
   24  0.000  0.000  0.034  0.002  0.000  0.000  0.000  0.000  0.000  0.036
   25  0.000  0.000  0.027  0.001  0.000  0.000  0.000  0.000  0.000  0.028
   26  0.000  0.000  0.027  0.001  0.000  0.000  0.000  0.000  0.000  0.028
   27  0.000  0.000  0.027  0.001  0.000  0.000  0.000  0.000  0.000  0.028
   28  0.000  0.000  0.027  0.001  0.000  0.000  0.000  0.000  0.000  0.028
   29  0.000  0.000  0.002  0.000  0.000  0.000  0.001  0.000  0.000  0.003
   30  0.000  0.000  0.002  0.000  0.000  0.000  0.001  0.000  0.000  0.003
   31  0.000  0.000  0.002  0.000  0.000  0.000  0.001  0.000  0.000  0.003
   32  0.000  0.000  0.002  0.000  0.000  0.000  0.001  0.000  0.000  0.003
tot    0.000  0.001  0.626  0.014  0.000  0.000  0.003  0.000  0.000  0.645
```

In LAK, on a 4×3×2 mesh, the highest filled level is at 0.2442 eV. The settings and the last cycles are below, and then, as a sample of VASP's projections, those of the highest filled band at the first k-point. The atoms are 8 K, 20 Br, 4 Er, in that order.

```
ENCUT = 500
ISMEAR = 0
SIGMA = 0.03
METAGGA = LAK
LORBIT = 1
RWIGS = 1.45 1.2 1.45

       N       E                     dE             d eps       ncg     rms          rms(c)
DAV:  11     0.496154481604E+03   -0.49105E-04   -0.74313E-05  3120   0.650E-02    0.608E-02
DAV:  12     0.496154491281E+03    0.96774E-05   -0.31164E-05  2800   0.535E-02
   1 F= 0.49615449E+03 E0= 0.49615449E+03  d E =-.159081E-17

band   124 # energy    0.22270810 # occ.  2.00000000
ion      s     py     pz     px    dxy    dyz    dz2    dxz  x2-y2    tot
    1  0.000  0.000  0.000  0.000  0.000  0.000  0.000  0.000  0.000  0.000
    2  0.000  0.000  0.000  0.000  0.000  0.000  0.000  0.000  0.000  0.000
    3  0.000  0.000  0.000  0.000  0.000  0.000  0.000  0.000  0.000  0.000
    4  0.000  0.000  0.000  0.000  0.000  0.000  0.000  0.000  0.000  0.000
    5  0.000  0.000  0.000  0.000  0.000  0.000  0.000  0.000  0.000  0.000
    6  0.000  0.000  0.000  0.000  0.000  0.000  0.000  0.000  0.000  0.000
    7  0.000  0.000  0.000  0.000  0.000  0.000  0.000  0.000  0.000  0.000
    8  0.000  0.000  0.000  0.000  0.000  0.000  0.000  0.000  0.000  0.000
    9  0.000  0.000  0.013  0.000  0.000  0.000  0.000  0.000  0.000  0.014
   10  0.000  0.000  0.013  0.000  0.000  0.000  0.000  0.000  0.000  0.014
   11  0.000  0.000  0.013  0.000  0.000  0.000  0.000  0.000  0.000  0.014
   12  0.000  0.000  0.013  0.000  0.000  0.000  0.000  0.000  0.000  0.014
   13  0.000  0.000  0.039  0.000  0.000  0.000  0.000  0.000  0.000  0.040
   14  0.000  0.000  0.039  0.000  0.000  0.000  0.000  0.000  0.000  0.040
   15  0.000  0.000  0.039  0.000  0.000  0.000  0.000  0.000  0.000  0.040
   16  0.000  0.000  0.039  0.000  0.000  0.000  0.000  0.000  0.000  0.040
   17  0.000  0.000  0.039  0.000  0.000  0.000  0.000  0.000  0.000  0.040
   18  0.000  0.000  0.039  0.000  0.000  0.000  0.000  0.000  0.000  0.040
   19  0.000  0.000  0.039  0.000  0.000  0.000  0.000  0.000  0.000  0.040
   20  0.000  0.000  0.039  0.000  0.000  0.000  0.000  0.000  0.000  0.040
   21  0.000  0.000  0.035  0.002  0.000  0.000  0.000  0.000  0.000  0.037
   22  0.000  0.000  0.035  0.002  0.000  0.000  0.000  0.000  0.000  0.037
   23  0.000  0.000  0.035  0.002  0.000  0.000  0.000  0.000  0.000  0.037
   24  0.000  0.000  0.035  0.002  0.000  0.000  0.000  0.000  0.000  0.037
   25  0.000  0.000  0.026  0.001  0.000  0.000  0.000  0.000  0.000  0.027
   26  0.000  0.000  0.026  0.001  0.000  0.000  0.000  0.000  0.000  0.027
   27  0.000  0.000  0.026  0.001  0.000  0.000  0.000  0.000  0.000  0.027
   28  0.000  0.000  0.026  0.001  0.000  0.000  0.000  0.000  0.000  0.027
   29  0.000  0.000  0.002  0.000  0.000  0.000  0.001  0.000  0.000  0.003
   30  0.000  0.000  0.002  0.000  0.000  0.000  0.001  0.000  0.000  0.003
   31  0.000  0.000  0.002  0.000  0.000  0.000  0.001  0.000  0.000  0.003
   32  0.000  0.000  0.002  0.000  0.000  0.000  0.001  0.000  0.000  0.003
tot    0.000  0.001  0.623  0.014  0.000  0.000  0.003  0.000  0.000  0.642
```

The filled states of r²SCAN, per eV and atom, summed from VASP's projections with a Gaussian of standard deviation 0.15 eV, and the two spectra in barns per eV and atom, are below. Rows with next to no filled states are left out.

| Binding energy (eV) | K s | K p | K d | Br s | Br p | Er s | Er p | Er d | At 1.5 keV | At 6 keV |
| --- | --- | --- | --- | --- | --- | --- | --- | --- | --- | --- |
| -0.4 | 0.000 | 0.000 | 0.000 | 0.000 | 0.005 | 0.000 | 0.000 | 0.000 | 87.4 | 2.38 |
| -0.2 | 0.000 | 0.001 | 0.001 | 0.000 | 0.118 | 0.000 | 0.000 | 0.001 | 302 | 8.23 |
| 0.0 | 0.000 | 0.002 | 0.003 | 0.001 | 0.545 | 0.000 | 0.002 | 0.006 | 650 | 17.7 |
| 0.2 | 0.000 | 0.004 | 0.005 | 0.001 | 0.830 | 0.000 | 0.003 | 0.011 | 972 | 26.5 |
| 0.4 | 0.001 | 0.004 | 0.006 | 0.001 | 0.940 | 0.000 | 0.003 | 0.016 | 1150 | 31.3 |
| 0.6 | 0.001 | 0.005 | 0.006 | 0.002 | 0.935 | 0.001 | 0.003 | 0.021 | 1190 | 32.4 |
| 0.8 | 0.001 | 0.006 | 0.005 | 0.002 | 0.890 | 0.001 | 0.004 | 0.024 | 1140 | 31.1 |
| 1.0 | 0.001 | 0.007 | 0.004 | 0.002 | 0.788 | 0.001 | 0.004 | 0.024 | 1030 | 28.4 |
| 1.2 | 0.002 | 0.007 | 0.003 | 0.002 | 0.654 | 0.001 | 0.006 | 0.022 | 918 | 25.3 |
| 1.4 | 0.003 | 0.006 | 0.002 | 0.003 | 0.604 | 0.001 | 0.007 | 0.023 | 832 | 23.1 |
| 1.6 | 0.002 | 0.005 | 0.002 | 0.004 | 0.556 | 0.001 | 0.007 | 0.028 | 784 | 21.9 |
| 1.8 | 0.002 | 0.005 | 0.002 | 0.005 | 0.535 | 0.002 | 0.008 | 0.032 | 772 | 21.7 |
| 2.0 | 0.002 | 0.006 | 0.002 | 0.005 | 0.558 | 0.003 | 0.008 | 0.033 | 791 | 22.3 |
| 2.2 | 0.002 | 0.006 | 0.002 | 0.004 | 0.631 | 0.004 | 0.010 | 0.036 | 785 | 22.2 |
| 2.4 | 0.002 | 0.004 | 0.001 | 0.003 | 0.531 | 0.003 | 0.010 | 0.032 | 674 | 19.2 |
| 2.6 | 0.001 | 0.002 | 0.001 | 0.002 | 0.310 | 0.005 | 0.006 | 0.017 | 489 | 14.1 |
| 2.8 | 0.001 | 0.001 | 0.000 | 0.004 | 0.197 | 0.013 | 0.002 | 0.007 | 334 | 9.99 |
| 3.0 | 0.000 | 0.001 | 0.000 | 0.004 | 0.173 | 0.016 | 0.001 | 0.004 | 239 | 7.4 |
| 3.2 | 0.000 | 0.000 | 0.000 | 0.002 | 0.117 | 0.013 | 0.000 | 0.002 | 158 | 4.98 |
| 3.4 | 0.000 | 0.000 | 0.000 | 0.001 | 0.035 | 0.004 | 0.000 | 0.000 | 78 | 2.49 |
| 3.6 | 0.000 | 0.000 | 0.000 | 0.000 | 0.003 | 0.000 | 0.000 | 0.000 | 25.5 | 0.817 |
| 11.2 | 0.000 | 0.003 | 0.000 | 0.000 | 0.000 | 0.000 | 0.000 | 0.000 | 129 | 1.86 |
| 11.4 | 0.000 | 0.149 | 0.000 | 0.007 | 0.000 | 0.000 | 0.000 | 0.000 | 558 | 7.86 |
| 11.6 | 0.000 | 1.563 | 0.000 | 0.049 | 0.001 | 0.000 | 0.000 | 0.000 | 1340 | 18.4 |
| 11.8 | 0.000 | 3.444 | 0.000 | 0.071 | 0.002 | 0.000 | 0.000 | 0.000 | 1780 | 24 |
| 12.0 | 0.000 | 1.517 | 0.000 | 0.020 | 0.001 | 0.000 | 0.000 | 0.000 | 1310 | 17.3 |
| 12.2 | 0.000 | 0.127 | 0.000 | 0.001 | 0.000 | 0.000 | 0.000 | 0.000 | 529 | 6.91 |
| 12.4 | 0.000 | 0.002 | 0.000 | 0.000 | 0.000 | 0.000 | 0.000 | 0.000 | 122 | 1.8 |
| 12.8 | 0.000 | 0.001 | 0.000 | 0.024 | 0.000 | 0.000 | 0.000 | 0.000 | 213 | 12.6 |
| 13.0 | 0.000 | 0.012 | 0.000 | 0.293 | 0.000 | 0.000 | 0.001 | 0.001 | 637 | 37.7 |
| 13.2 | 0.000 | 0.036 | 0.000 | 0.910 | 0.000 | 0.000 | 0.003 | 0.003 | 1220 | 72.5 |
| 13.4 | 0.000 | 0.045 | 0.000 | 1.333 | 0.000 | 0.000 | 0.007 | 0.004 | 1580 | 93.7 |
| 13.6 | 0.000 | 0.034 | 0.000 | 1.096 | 0.000 | 0.001 | 0.007 | 0.003 | 1420 | 84.2 |
| 13.8 | 0.000 | 0.014 | 0.000 | 0.522 | 0.000 | 0.002 | 0.003 | 0.001 | 927 | 55.2 |
| 14.0 | 0.000 | 0.005 | 0.000 | 0.262 | 0.000 | 0.002 | 0.001 | 0.000 | 471 | 28.1 |
| 14.2 | 0.000 | 0.001 | 0.000 | 0.061 | 0.000 | 0.001 | 0.000 | 0.000 | 186 | 11.1 |
| 14.4 | 0.000 | 0.000 | 0.000 | 0.003 | 0.000 | 0.000 | 0.000 | 0.000 | 51.3 | 3.07 |
| 23.8 | 0.000 | 0.000 | 0.000 | 0.000 | 0.000 | 0.000 | 0.001 | 0.000 | 132 | 8.1 |
| 24.0 | 0.000 | 0.000 | 0.000 | 0.000 | 0.000 | 0.000 | 0.051 | 0.000 | 623 | 38.3 |
| 24.2 | 0.000 | 0.000 | 0.000 | 0.001 | 0.000 | 0.000 | 0.734 | 0.000 | 1600 | 98.2 |
| 24.4 | 0.000 | 0.000 | 0.000 | 0.003 | 0.001 | 0.000 | 1.880 | 0.000 | 2230 | 137 |
| 24.6 | 0.000 | 0.000 | 0.000 | 0.001 | 0.000 | 0.000 | 0.852 | 0.000 | 1680 | 103 |
| 24.8 | 0.000 | 0.000 | 0.000 | 0.000 | 0.000 | 0.000 | 0.068 | 0.000 | 692 | 42.5 |
| 25.0 | 0.000 | 0.000 | 0.000 | 0.000 | 0.000 | 0.000 | 0.001 | 0.000 | 154 | 9.48 |
| 28.6 | 0.005 | 0.000 | 0.000 | 0.000 | 0.000 | 0.000 | 0.000 | 0.000 | 210 | 8.36 |
| 28.8 | 0.177 | 0.000 | 0.000 | 0.000 | 0.000 | 0.000 | 0.000 | 0.000 | 715 | 28.4 |
| 29.0 | 1.019 | 0.000 | 0.000 | 0.000 | 0.000 | 0.000 | 0.000 | 0.000 | 1310 | 52.2 |
| 29.2 | 0.994 | 0.000 | 0.000 | 0.000 | 0.000 | 0.000 | 0.000 | 0.000 | 1300 | 51.7 |
| 29.4 | 0.164 | 0.000 | 0.000 | 0.000 | 0.000 | 0.000 | 0.000 | 0.000 | 696 | 27.7 |
| 29.6 | 0.005 | 0.000 | 0.000 | 0.000 | 0.000 | 0.000 | 0.000 | 0.000 | 201 | 8 |

The peaks at 1.5 keV are below. A peak's place in LAK is the energy that has the same share of the electrons above it.

| Phase | Binding energy (eV) | In LAK (eV) | Height (b/eV per atom) | Made of |
| --- | --- | --- | --- | --- |
| K2ErBr5 | 0.6 ± <0.1 | 0.6 | 1190 | Br p 97% |
| K2ErBr5 | 11.8 ± 0.1 | 11.9 | 1780 | K p 96% |
| K2ErBr5 | 13.4 ± <0.1 | 13.4 | 1580 | Br s 97% |
| K2ErBr5 | 24.4 ± 0.1 | 24.3 | 2230 | Er p 100% |
| K2ErBr5 | 29.1 ± 0.4 | 29.5 | 1410 | K s 100% |

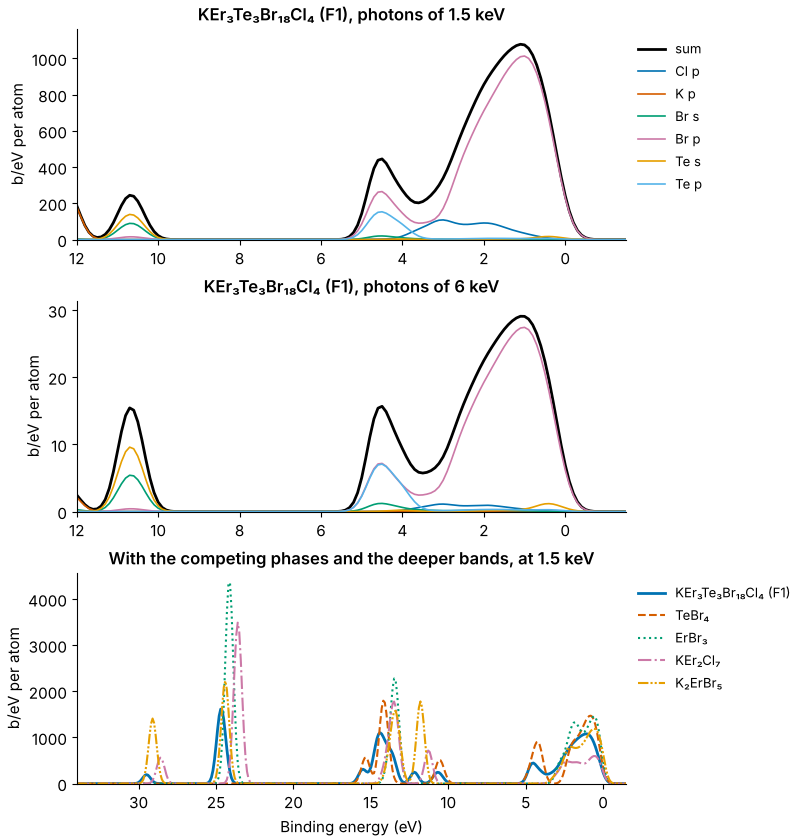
The valence photoemission of KEr3Te3Br18Cl4 (F1) in r²SCAN without spin–orbit coupling, by orbital at two photon energies, and beside its competing phases. Each crystal's energies are counted from its own valence top, or Fermi level if it has no gap, and lines are drawn 0.6 eV wide. The first two panels are scaled to the upper band, so a deeper peak may run off them.

Each is the whole time from the start to the converged result. Like runs can differ several times over from one machine to another.

```
```

## Band edges against the vacuum of KEr₃Te₃Br₁₈Cl₄, polymorph F1

### Set-up

The slabs are cut from F1-117, the ordering of polymorph F1 that stands for the most weight at 300 K, 59%. The slabs are those of the surface energies, with the same indices.

A crystal's levels have no zero of their own, so a slab ties them to the vacuum. A thin slab's own levels are moved by its faces and by confinement, so the crystal's edges are carried into it instead, by the potential at the cores of the atoms in its middle. The ionisation energy runs from the valence top to the vacuum, and the electron affinity from the conduction bottom. Both depend on the face, through its dipole.

### The crystal

In r²SCAN+rVV10 on a 4×2×2 mesh, VASP printed the potential at each atom's core, and the levels at the k-points of the two edges:

```
 average (electrostatic) potential at core
       1-152.3928       2-152.4465       3-152.7062       4-152.6526       5-152.4223
       6-152.6573       7-152.1001       8-152.7555       9 -84.7677      10 -84.7806
      11 -68.8399      12 -69.0105      13 -69.4526      14 -69.7213      15 -69.5995
      16 -69.4384      17 -68.6369      18 -69.0591      19 -69.0703      20 -69.1080
      21 -69.6245      22 -69.6508      23 -69.4615      24 -69.4670      25 -69.3043
      26 -68.5986      27 -68.6076      28 -69.3055      29 -68.6312      30 -68.6143
      31 -69.6836      32 -69.6882      33 -69.7382      34 -69.7221      35 -68.6380
      36 -68.6540      37 -68.5696      38 -68.5283      39 -69.0306      40 -69.0554
      41 -69.6613      42 -69.6659      43 -69.3815      44 -69.4144      45 -69.1646
      46 -69.1089      47-100.9374      48-100.9508      49-100.9275      50-100.8842
      51-100.7039      52-100.6997      53 -41.8560      54 -41.8494      55 -41.5147
      56 -41.5370      57 -41.7115      58 -41.7017

 k-point    11 :       0.2500    0.5000    0.5000
  band No.  band energies     occupation 
    206      -0.3667      2.00000
    207      -0.1687      2.00000
    208      -0.1305      2.00000
    209       2.1946      0.00000
    210       2.2428      0.00000
    211       2.3528      0.00000

 k-point     6 :       0.5000    0.5000    0.0000
  band No.  band energies     occupation 
    206      -0.3354      2.00000
    207      -0.3341      2.00000
    208      -0.2963      2.00000
    209       2.1352      0.00000
    210       2.2362      0.00000
    211       2.4179      0.00000
```

The highest filled level is −0.131 eV and the lowest empty one 2.135, on the crystal's own zero. The band structure of this state, which has more k-points and is given with its DFT results, found its top 0.000 eV above the mesh's, so at −0.131 eV, and a gap of 2.261.

### The (0 1 −1) face

The slab has 58 atoms in 1 repeat of the crystal, and as cut is 16.3 Å thick. No thicker one was run in DFT.

This is VASP's electrostatic energy of an electron, averaged over planes, on the slab's own zero. Each pair is a height above the slab's middle in Å and the energy in eV.

```
−15.41 2.717; −14.91 2.717; −14.41 2.717; −13.91 2.717; −13.41 2.717; −12.91 2.717; −12.41 2.717; −11.91 2.717; −11.41 2.716; −10.91 2.715; −10.41 2.711; −9.91 2.691; −9.41 2.586; −8.91 2.007; −8.41 0.993; −7.91 0.942; −7.41 1.627; −6.91 0.664; −6.41 −0.695; −5.91 −0.152; −5.41 1.369; −4.91 0.976; −4.41 0.186; −3.91 0.476; −3.41 1.462; −2.91 0.201; −2.41 −5.238; −1.91 −6.594; −1.41 −3.784; −0.91 −2.889; −0.41 −6.041; 0.09 −6.813; 0.59 −6.957; 1.09 −7.713; 1.59 −5.484; 2.09 −0.870; 2.59 0.295; 3.09 −1.037; 3.59 −3.563; 4.09 −3.932; 4.59 −3.497; 5.09 −3.679; 5.59 −3.560; 6.09 −4.219; 6.59 −4.774; 7.09 −2.584; 7.59 −0.145; 8.09 1.034; 8.59 1.591; 9.09 2.221; 9.59 2.369; 10.09 2.399; 10.59 2.405; 11.09 2.406; 11.59 2.406; 12.09 2.406; 12.59 2.405; 13.09 2.405; 13.59 2.405; 14.09 2.405; 14.59 2.405; 15.09 2.405; 15.59 2.405
```

The vacuum level, read 1.5 Å from the cell's edge, is 2.717 eV below the slab and 2.405 above it. It changes by 0.000 eV over the next 0.7 Å inward.

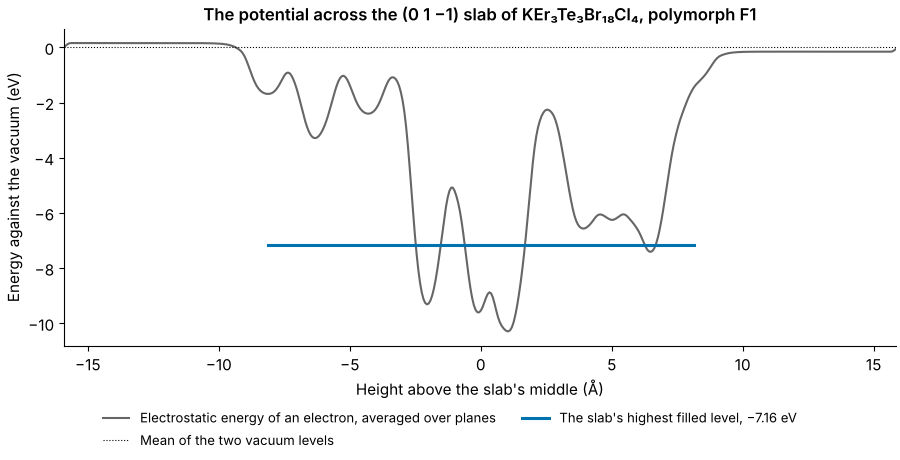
The potential across the (0 1 −1) slab in r²SCAN+rVV10, with the slab's own highest filled level. The step at the cell's edge is the dipole correction.

VASP printed the potential at each atom's core, and the levels at the k-points of the slab's highest filled one and its lowest empty one:

```
 average (electrostatic) potential at core
       1-156.7979       2-156.6399       3-156.6652       4-156.6580       5-156.8713
       6-156.9508       7-156.9637       8-156.5295       9 -89.3818      10 -89.1401
      11 -73.4552      12 -73.4702      13 -73.6145      14 -73.6272      15 -73.1113
      16 -73.0566      17 -73.0285      18 -73.1714      19 -72.9376      20 -72.4901
      21 -73.7110      22 -73.3041      23 -73.9305      24 -73.1844      25 -73.6442
      26 -73.8570      27 -72.8786      28 -73.7147      29 -73.9234      30 -73.2132
      31 -73.3406      32 -73.9006      33 -73.0420      34 -73.0260      35 -73.1155
      36 -73.0876      37 -74.1765      38 -73.0564      39 -73.9437      40 -73.0335
      41 -74.1675      42 -74.1882      43 -74.1094      44 -73.6596      45 -72.9790
      46 -73.6265      47-105.0187      48-105.1957      49-105.1688      50-105.1596
      51-105.4338      52-105.1009      53 -45.8608      54 -45.6603      55 -45.8683
      56 -46.0649      57 -45.9085      58 -45.8592

 k-point     1 :       0.0000    0.0000    0.0000
  band No.  band energies     occupation 
    206      -4.6489      2.00000
    207      -4.6290      2.00000
    208      -4.5986      2.00000
    209      -2.2010      0.00000
    210      -2.1331      0.00000
    211      -1.9834      0.00000

 k-point     2 :       0.3333    0.0000    0.0000
  band No.  band energies     occupation 
    206      -4.6559      2.00000
    207      -4.6292      2.00000
    208      -4.6013      2.00000
    209      -2.2482      0.00000
    210      -2.1469      0.00000
    211      -1.9355      0.00000
```

The potential at each atom's core, in eV, is compared with that at the same site of the crystal. The atoms marked as inner give the shift between the two zeros, and the others show how far the face's influence reaches.

| Atom | Height (Å) | In the slab | In the crystal | Shift | Inner |
| --- | --- | --- | --- | --- | --- |
| Br 11 | −8.22 | −73.455 | −69.453 | −4.003 |  |
| Br 12 | −8.16 | −73.470 | −69.462 | −4.009 |  |
| Te 47 | −6.46 | −105.019 | −100.951 | −4.068 |  |
| Br 13 | −6.24 | −73.615 | −69.661 | −3.953 |  |
| Br 14 | −6.10 | −73.627 | −69.688 | −3.939 |  |
| Br 15 | −4.38 | −73.111 | −69.055 | −4.056 |  |
| Br 16 | −4.26 | −73.057 | −69.070 | −3.986 |  |
| Er 53 | −4.17 | −45.861 | −41.849 | −4.011 |  |
| Br 17 | −2.24 | −73.028 | −69.010 | −4.018 | yes |
| Br 18 | −2.24 | −73.171 | −69.109 | −4.062 | yes |
| Cl 1 | −2.23 | −156.798 | −152.756 | −4.042 | yes |
| Br 19 | −2.07 | −72.938 | −68.840 | −4.098 | yes |
| Br 20 | −2.05 | −72.490 | −68.528 | −3.962 | yes |
| Br 21 | −2.04 | −73.711 | −69.467 | −4.244 | yes |
| Br 22 | −1.98 | −73.304 | −69.059 | −4.245 | yes |
| Br 23 | −1.95 | −73.930 | −69.684 | −4.247 | yes |
| Br 24 | −1.94 | −73.184 | −69.108 | −4.076 | yes |
| Br 25 | −1.87 | −73.644 | −69.382 | −4.263 | yes |
| Er 54 | −0.70 | −45.660 | −41.537 | −4.123 | yes |
| Te 48 | −0.47 | −105.196 | −100.937 | −4.258 | yes |
| Er 55 | −0.44 | −45.868 | −41.712 | −4.157 | yes |
| Er 56 | −0.31 | −46.065 | −41.856 | −4.209 | yes |
| Er 57 | −0.23 | −45.908 | −41.702 | −4.207 | yes |
| Cl 2 | −0.19 | −156.640 | −152.393 | −4.247 | yes |
| Cl 3 | −0.16 | −156.665 | −152.422 | −4.243 | yes |
| Br 26 | 0.15 | −73.857 | −69.600 | −4.257 | yes |
| Te 49 | 0.22 | −105.169 | −100.884 | −4.285 | yes |
| Br 27 | 0.75 | −72.879 | −68.637 | −4.242 | yes |
| Cl 4 | 0.82 | −156.658 | −152.446 | −4.212 | yes |
| Cl 5 | 0.91 | −156.871 | −152.706 | −4.165 | yes |
| Br 28 | 1.11 | −73.715 | −69.438 | −4.276 | yes |
| Br 29 | 1.16 | −73.923 | −69.666 | −4.258 | yes |
| Br 30 | 1.26 | −73.213 | −69.031 | −4.183 | yes |
| Br 31 | 1.29 | −73.341 | −69.165 | −4.176 | yes |
| Cl 6 | 1.46 | −156.951 | −152.657 | −4.293 | yes |
| Cl 7 | 1.47 | −156.964 | −152.653 | −4.311 | yes |
| Br 32 | 1.66 | −73.901 | −69.624 | −4.276 | yes |
| Er 58 | 1.75 | −45.859 | −41.515 | −4.345 | yes |
| Br 33 | 3.04 | −73.042 | −68.614 | −4.428 | yes |
| Cl 8 | 3.44 | −156.530 | −152.100 | −4.429 | yes |
| Br 34 | 3.67 | −73.026 | −68.570 | −4.456 | yes |
| K 9 | 3.85 | −89.382 | −84.781 | −4.601 | yes |
| Br 35 | 3.94 | −73.115 | −68.654 | −4.462 |  |
| K 10 | 4.05 | −89.140 | −84.768 | −4.372 |  |
| Br 36 | 4.16 | −73.088 | −68.631 | −4.456 |  |
| Br 37 | 4.65 | −74.177 | −69.722 | −4.454 |  |
| Te 50 | 5.13 | −105.160 | −100.704 | −4.456 |  |
| Te 51 | 5.18 | −105.434 | −100.927 | −4.506 |  |
| Br 38 | 5.31 | −73.056 | −68.608 | −4.449 |  |
| Br 39 | 6.09 | −73.944 | −69.414 | −4.529 |  |
| Te 52 | 6.31 | −105.101 | −100.700 | −4.401 |  |
| Br 40 | 6.35 | −73.034 | −68.599 | −4.435 |  |
| Br 41 | 6.43 | −74.168 | −69.738 | −4.429 |  |
| Br 42 | 6.65 | −74.188 | −69.721 | −4.467 |  |
| Br 43 | 6.73 | −74.109 | −69.651 | −4.459 |  |
| Br 44 | 6.96 | −73.660 | −69.304 | −4.355 |  |
| Br 45 | 7.26 | −72.979 | −68.638 | −4.341 |  |
| Br 46 | 8.18 | −73.626 | −69.305 | −4.321 |  |

The 34 inner atoms' mean shift is −4.232 eV, with a scatter of 0.076 about a slope that, if it went on, would drop 0.46 eV from the middle to a side.

No band edges are taken from this face, since its two sides differ, and its middle holds a field of about 0.06 V/Å, in a slab 16 Å thick. Its own highest filled level lies 7.32 and 7.00 eV under the vacuum below and above.

### The (011) face

The slab has 58 atoms in 1 repeat of the crystal, and as cut is 16.4 Å thick. No thicker one was run in DFT.

This is VASP's electrostatic energy of an electron, averaged over planes, on the slab's own zero. Each pair is a height above the slab's middle in Å and the energy in eV.

```
−15.50 2.437; −15.00 2.437; −14.50 2.438; −14.00 2.438; −13.50 2.438; −13.00 2.438; −12.50 2.438; −12.00 2.438; −11.50 2.438; −11.00 2.437; −10.50 2.435; −10.00 2.424; −9.50 2.364; −9.00 2.030; −8.50 1.423; −8.00 0.766; −7.50 −0.982; −7.00 −3.763; −6.50 −4.772; −6.00 −3.955; −5.50 −3.394; −5.00 −3.402; −4.50 −3.188; −4.00 −4.003; −3.50 −2.694; −3.00 −0.375; −2.50 0.250; −2.00 −1.775; −1.50 −5.736; −1.00 −7.941; −0.50 −7.075; 0.00 −6.671; 0.50 −5.030; 1.00 −2.849; 1.50 −4.715; 2.00 −7.444; 2.50 −3.538; 3.00 0.895; 3.50 1.582; 4.00 0.478; 4.50 0.144; 5.00 0.915; 5.50 1.379; 6.00 −0.162; 6.50 −0.763; 7.00 0.559; 7.50 1.575; 8.00 0.901; 8.50 0.930; 9.00 1.916; 9.50 2.524; 10.00 2.635; 10.50 2.656; 11.00 2.660; 11.50 2.661; 12.00 2.661; 12.50 2.661; 13.00 2.661; 13.50 2.661; 14.00 2.661; 14.50 2.661; 15.00 2.661; 15.50 2.661
```

The vacuum level, read 1.5 Å from the cell's edge, is 2.437 eV below the slab and 2.661 above it. It changes by 0.001 eV over the next 0.7 Å inward.

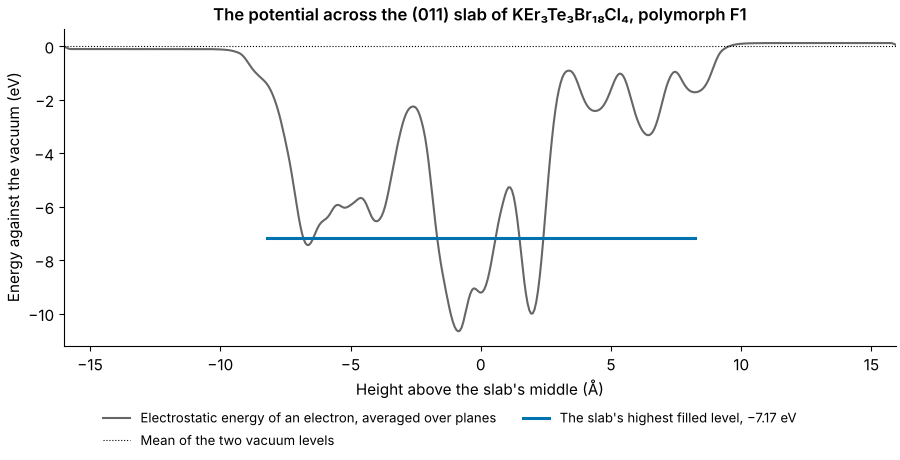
The potential across the (011) slab in r²SCAN+rVV10, with the slab's own highest filled level. The step at the cell's edge is the dipole correction.

VASP printed the potential at each atom's core, and the levels at the k-points of the slab's highest filled one and its lowest empty one:

```
 average (electrostatic) potential at core
       1-157.0237       2-156.8157       3-156.3416       4-156.6116       5-156.7194
       6-156.8745       7-156.5436       8-156.7092       9 -89.1393      10 -89.3310
      11 -73.6150      12 -72.9939      13 -73.6768      14 -74.0977      15 -74.0578
      16 -74.1327      17 -73.9093      18 -73.0271      19 -73.0175      20 -74.1541
      21 -73.0521      22 -73.0718      23 -72.9479      24 -73.0857      25 -73.0377
      26 -73.9244      27 -73.3115      28 -73.2939      29 -73.2519      30 -73.7534
      31 -73.9455      32 -73.9930      33 -73.0939      34 -73.6875      35 -73.9625
      36 -73.7340      37 -72.5302      38 -73.3362      39 -73.2655      40 -73.1858
      41 -73.1097      42 -73.1584      43 -73.6708      44 -73.6712      45 -73.5380
      46 -73.5176      47-105.0889      48-105.3939      49-105.1271      50-105.2254
      51-105.2284      52-105.0733      53 -45.8840      54 -45.9407      55 -46.0838
      56 -45.8710      57 -45.6497      58 -45.9306

 k-point     2 :       0.3333    0.0000    0.0000
  band No.  band energies     occupation 
    206      -4.6979      2.00000
    207      -4.6293      2.00000
    208      -4.6207      2.00000
    209      -2.2213      0.00000
    210      -2.1436      0.00000
    211      -1.9408      0.00000
```

The potential at each atom's core, in eV, is compared with that at the same site of the crystal. The atoms marked as inner give the shift between the two zeros, and the others show how far the face's influence reaches.

| Atom | Height (Å) | In the slab | In the crystal | Shift | Inner |
| --- | --- | --- | --- | --- | --- |
| Br 11 | −8.31 | −73.615 | −69.304 | −4.311 |  |
| Br 12 | −7.29 | −72.994 | −68.654 | −4.340 |  |
| Br 13 | −7.08 | −73.677 | −69.305 | −4.371 |  |
| Br 14 | −6.94 | −74.098 | −69.624 | −4.473 |  |
| Br 15 | −6.83 | −74.058 | −69.600 | −4.458 |  |
| Br 16 | −6.50 | −74.133 | −69.722 | −4.411 |  |
| Br 18 | −6.40 | −73.027 | −68.608 | −4.419 |  |
| Te 47 | −6.39 | −105.089 | −100.704 | −4.385 |  |
| Br 17 | −6.32 | −73.909 | −69.382 | −4.528 |  |
| Br 19 | −5.40 | −73.017 | −68.599 | −4.419 |  |
| Te 48 | −5.38 | −105.394 | −100.884 | −4.510 |  |
| Te 49 | −5.25 | −105.127 | −100.700 | −4.427 |  |
| Br 20 | −4.75 | −74.154 | −69.738 | −4.416 |  |
| Br 21 | −4.23 | −73.052 | −68.614 | −4.438 |  |
| Br 22 | −4.14 | −73.072 | −68.638 | −4.434 |  |
| K 9 | −4.06 | −89.139 | −84.781 | −4.359 |  |
| K 10 | −3.75 | −89.331 | −84.768 | −4.563 | yes |
| Br 23 | −3.74 | −72.948 | −68.528 | −4.420 | yes |
| Br 24 | −3.65 | −73.086 | −68.637 | −4.449 | yes |
| Br 25 | −3.10 | −73.038 | −68.631 | −4.406 | yes |
| Er 53 | −1.81 | −45.884 | −41.537 | −4.347 | yes |
| Br 26 | −1.71 | −73.924 | −69.651 | −4.274 | yes |
| Br 27 | −1.54 | −73.311 | −69.010 | −4.301 | yes |
| Cl 1 | −1.50 | −157.024 | −152.706 | −4.317 | yes |
| Br 28 | −1.26 | −73.294 | −69.109 | −4.185 | yes |
| Br 29 | −1.19 | −73.252 | −69.055 | −4.197 | yes |
| Br 30 | −1.18 | −73.753 | −69.453 | −4.301 | yes |
| Br 31 | −1.17 | −73.945 | −69.661 | −4.284 | yes |
| Cl 2 | −0.93 | −156.816 | −152.653 | −4.163 | yes |
| Cl 3 | −0.77 | −156.342 | −152.100 | −4.242 | yes |
| Cl 4 | −0.77 | −156.612 | −152.393 | −4.219 | yes |
| Te 50 | −0.28 | −105.225 | −100.927 | −4.298 | yes |
| Br 32 | −0.26 | −73.993 | −69.721 | −4.272 | yes |
| Cl 5 | 0.06 | −156.719 | −152.446 | −4.273 | yes |
| Er 54 | 0.24 | −45.941 | −41.712 | −4.229 | yes |
| Br 33 | 0.27 | −73.094 | −68.840 | −4.254 | yes |
| Er 55 | 0.36 | −46.084 | −41.849 | −4.234 | yes |
| Te 51 | 0.45 | −105.228 | −100.951 | −4.278 | yes |
| Er 56 | 0.50 | −45.871 | −41.702 | −4.169 | yes |
| Er 57 | 0.66 | −45.650 | −41.515 | −4.135 | yes |
| Br 34 | 1.80 | −73.688 | −69.414 | −4.273 | yes |
| Cl 6 | 1.90 | −156.875 | −152.756 | −4.119 | yes |
| Br 35 | 1.94 | −73.963 | −69.688 | −4.274 | yes |
| Cl 7 | 1.95 | −156.544 | −152.422 | −4.121 | yes |
| Br 36 | 1.99 | −73.734 | −69.462 | −4.272 | yes |
| Br 37 | 2.00 | −72.530 | −68.570 | −3.961 | yes |
| Br 38 | 2.02 | −73.336 | −69.070 | −4.266 | yes |
| Cl 8 | 2.09 | −156.709 | −152.657 | −4.052 | yes |
| Br 39 | 2.27 | −73.266 | −69.165 | −4.101 | yes |
| Br 40 | 2.28 | −73.186 | −69.108 | −4.078 | yes |
| Er 58 | 4.25 | −45.931 | −41.856 | −4.075 |  |
| Br 41 | 4.36 | −73.110 | −69.059 | −4.051 |  |
| Br 42 | 4.47 | −73.158 | −69.031 | −4.128 |  |
| Br 43 | 6.24 | −73.671 | −69.684 | −3.987 |  |
| Br 44 | 6.31 | −73.671 | −69.666 | −4.005 |  |
| Te 52 | 6.57 | −105.073 | −100.937 | −4.136 |  |
| Br 45 | 8.24 | −73.538 | −69.467 | −4.071 |  |
| Br 46 | 8.34 | −73.518 | −69.438 | −4.079 |  |

The 34 inner atoms' mean shift is −4.245 eV, with a scatter of 0.075 about a slope that, if it went on, would drop 0.41 eV from the middle to a side.

No band edges are taken from this face, since its two sides differ, and its middle holds a field of about 0.05 V/Å, in a slab 16 Å thick. Its own highest filled level lies 7.06 and 7.28 eV under the vacuum below and above.

### The (010) face

The slab has 58 atoms in 1 repeat of the crystal, and as cut is 19.7 Å thick. No thicker one was run in DFT.

This is VASP's electrostatic energy of an electron, averaged over planes, on the slab's own zero. Each pair is a height above the slab's middle in Å and the energy in eV.

```
−17.13 3.303; −16.63 3.303; −16.13 3.303; −15.63 3.303; −15.13 3.303; −14.63 3.303; −14.13 3.302; −13.63 3.302; −13.13 3.302; −12.63 3.302; −12.13 3.300; −11.63 3.291; −11.13 3.240; −10.63 2.966; −10.13 2.166; −9.63 1.819; −9.13 1.408; −8.63 0.509; −8.13 −1.524; −7.63 −1.929; −7.13 −1.346; −6.63 −1.514; −6.13 −2.238; −5.63 −3.601; −5.13 −5.117; −4.63 −5.641; −4.13 −4.393; −3.63 −3.372; −3.13 −2.365; −2.63 −1.530; −2.13 −1.691; −1.63 −1.966; −1.13 −2.576; −0.63 −4.188; −0.13 −6.965; 0.37 −6.891; 0.87 −4.001; 1.37 −2.562; 1.87 −2.066; 2.37 −2.041; 2.87 −1.849; 3.37 −2.536; 3.87 −3.520; 4.37 −4.922; 4.87 −5.860; 5.37 −5.100; 5.87 −3.704; 6.37 −2.241; 6.87 −1.634; 7.37 −1.384; 7.87 −1.830; 8.37 −0.882; 8.87 0.799; 9.37 1.282; 9.87 1.848; 10.37 2.484; 10.87 3.086; 11.37 3.195; 11.87 3.215; 12.37 3.219; 12.87 3.219; 13.37 3.220; 13.87 3.220; 14.37 3.220; 14.87 3.220; 15.37 3.220; 15.87 3.220; 16.37 3.220; 16.87 3.220; 17.37 3.221
```

The vacuum level, read 1.5 Å from the cell's edge, is 3.303 eV below the slab and 3.220 above it. It changes by 0.000 eV over the next 0.7 Å inward.

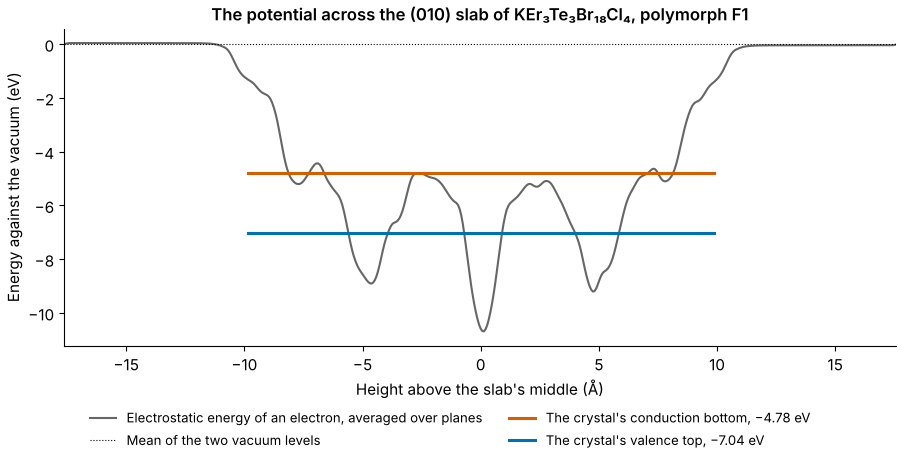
The potential across the (010) slab in r²SCAN+rVV10, with the crystal's band edges placed on it.

VASP printed the potential at each atom's core, and the levels at the k-points of the slab's highest filled one and its lowest empty one:

```
 average (electrostatic) potential at core
       1-156.2423       2-156.0964       3-156.0522       4-156.3782       5-156.2603
       6-156.0384       7-155.7579       8-156.1796       9 -88.4222      10 -88.4573
      11 -72.9693      12 -73.2168      13 -72.1865      14 -73.1165      15 -72.4280
      16 -72.2956      17 -72.2418      18 -72.3922      19 -72.3173      20 -72.9366
      21 -72.6912      22 -72.2590      23 -73.4164      24 -72.6874      25 -73.0831
      26 -72.7992      27 -73.3295      28 -73.2959      29 -72.6785      30 -73.1065
      31 -73.1131      32 -72.6925      33 -73.3194      34 -73.3337      35 -72.7057
      36 -73.0827      37 -72.7004      38 -73.4908      39 -72.3634      40 -72.9865
      41 -72.4193      42 -72.3201      43 -73.2286      44 -72.1873      45 -73.3819
      46 -73.0732      47-104.5076      48-104.3475      49-104.5870      50-104.5811
      51-104.4174      52-104.6305      53 -45.1277      54 -45.3470      55 -45.4871
      56 -45.4783      57 -45.3736      58 -45.1311

 k-point     1 :       0.0000    0.0000    0.0000
  band No.  band energies     occupation 
    206      -3.9715      2.00000
    207      -3.9244      2.00000
    208      -3.8477      2.00000
    209      -1.5094      0.00000
    210      -1.4497      0.00000
    211      -1.3378      0.00000

 k-point     2 :       0.3333    0.0000    0.0000
  band No.  band energies     occupation 
    206      -4.0350      2.00000
    207      -3.9371      2.00000
    208      -3.8755      2.00000
    209      -1.5183      0.00000
    210      -1.4837      0.00000
    211      -1.2580      0.00000
```

The potential at each atom's core, in eV, is compared with that at the same site of the crystal. The atoms marked as inner give the shift between the two zeros, and the others show how far the face's influence reaches.

| Atom | Height (Å) | In the slab | In the crystal | Shift | Inner |
| --- | --- | --- | --- | --- | --- |
| Br 11 | −9.82 | −72.969 | −69.382 | −3.588 |  |
| Br 12 | −8.74 | −73.217 | −69.600 | −3.617 |  |
| Br 13 | −8.01 | −72.186 | −68.528 | −3.658 |  |
| Br 14 | −7.72 | −73.117 | −69.624 | −3.492 |  |
| Te 47 | −7.69 | −104.508 | −100.884 | −3.623 |  |
| Br 15 | −6.74 | −72.428 | −69.010 | −3.418 |  |
| Br 16 | −6.48 | −72.296 | −68.654 | −3.642 |  |
| Br 17 | −6.07 | −72.242 | −68.637 | −3.605 |  |
| Er 53 | −5.80 | −45.128 | −41.537 | −3.591 |  |
| Br 18 | −5.46 | −72.392 | −68.840 | −3.552 |  |
| Br 20 | −5.08 | −72.937 | −69.304 | −3.632 |  |
| Te 48 | −5.04 | −104.347 | −100.704 | −3.644 |  |
| Br 19 | −4.94 | −72.317 | −68.614 | −3.703 |  |
| Cl 1 | −4.38 | −156.242 | −152.706 | −3.536 |  |
| K 9 | −4.33 | −88.422 | −84.781 | −3.642 |  |
| Er 54 | −4.22 | −45.347 | −41.712 | −3.636 | yes |
| Br 21 | −3.85 | −72.691 | −69.108 | −3.583 | yes |
| Br 22 | −3.57 | −72.259 | −68.599 | −3.660 | yes |
| Cl 2 | −3.47 | −156.096 | −152.446 | −3.650 | yes |
| Br 23 | −2.87 | −73.416 | −69.738 | −3.678 | yes |
| Br 24 | −2.47 | −72.687 | −69.059 | −3.628 | yes |
| Br 25 | −2.23 | −73.083 | −69.453 | −3.630 | yes |
| Br 26 | −1.60 | −72.799 | −69.165 | −3.635 | yes |
| Er 55 | −1.35 | −45.487 | −41.856 | −3.631 | yes |
| Br 27 | −1.12 | −73.329 | −69.684 | −3.646 | yes |
| Br 28 | −0.94 | −73.296 | −69.661 | −3.635 | yes |
| Br 29 | −0.10 | −72.678 | −69.031 | −3.648 | yes |
| Br 30 | −0.02 | −73.106 | −69.462 | −3.645 | yes |
| Te 49 | 0.10 | −104.587 | −100.951 | −3.636 | yes |
| Te 50 | 0.11 | −104.581 | −100.937 | −3.644 | yes |
| Br 31 | 0.17 | −73.113 | −69.467 | −3.646 | yes |
| Br 32 | 0.41 | −72.692 | −69.055 | −3.637 | yes |
| Br 33 | 1.18 | −73.319 | −69.666 | −3.654 | yes |
| Br 34 | 1.31 | −73.334 | −69.688 | −3.645 | yes |
| Er 56 | 1.62 | −45.478 | −41.849 | −3.629 | yes |
| Br 35 | 1.83 | −72.706 | −69.109 | −3.597 | yes |
| Br 36 | 2.43 | −73.083 | −69.438 | −3.644 | yes |
| Br 37 | 2.69 | −72.700 | −69.070 | −3.630 | yes |
| Br 38 | 2.95 | −73.491 | −69.722 | −3.769 | yes |
| Cl 3 | 3.60 | −156.052 | −152.393 | −3.659 | yes |
| Br 39 | 3.63 | −72.363 | −68.608 | −3.756 | yes |
| Cl 4 | 4.03 | −156.378 | −152.756 | −3.623 | yes |
| Er 57 | 4.49 | −45.374 | −41.702 | −3.672 |  |
| K 10 | 4.51 | −88.457 | −84.768 | −3.690 |  |
| Cl 5 | 4.58 | −156.260 | −152.653 | −3.608 |  |
| Br 41 | 5.03 | −72.419 | −68.631 | −3.788 |  |
| Te 51 | 5.10 | −104.417 | −100.700 | −3.718 |  |
| Br 40 | 5.15 | −72.987 | −69.305 | −3.681 |  |
| Cl 6 | 5.66 | −156.038 | −152.422 | −3.616 |  |
| Er 58 | 5.92 | −45.131 | −41.515 | −3.616 |  |
| Cl 7 | 6.06 | −155.758 | −152.100 | −3.658 |  |
| Br 42 | 6.56 | −72.320 | −68.638 | −3.682 |  |
| Cl 8 | 6.77 | −156.180 | −152.657 | −3.522 |  |
| Te 52 | 7.70 | −104.630 | −100.927 | −3.703 |  |
| Br 43 | 7.73 | −73.229 | −69.651 | −3.578 |  |
| Br 44 | 8.17 | −72.187 | −68.570 | −3.618 |  |
| Br 45 | 8.79 | −73.382 | −69.721 | −3.661 |  |
| Br 46 | 9.77 | −73.073 | −69.414 | −3.659 |  |

The 27 inner atoms' mean shift is −3.647 eV, with a scatter of 0.035 about a slope that, if it went on, would drop 0.05 eV from the middle to a side.

So the crystal's valence top lies at −0.131 + (−3.647) = −3.778 eV on the slab's zero. The ionisation energy is 3.261 − (−3.778) = 7.039 eV, as the mean of 7.08 below and 7.00 above. The electron affinity is that less the gap, 7.039 − 2.261 = 4.778 eV.

To test the mesh, the slab's starting geometry is run on 3×1×1 and on 4×2×1. The cores' potentials and the planar averages, on each in turn:

```
 average (electrostatic) potential at core
       1-156.2979       2-156.1629       3-156.1598       4-156.4924       5-156.3287
       6-156.2011       7-155.8383       8-156.3163       9 -88.3854      10 -88.4285
      11 -72.7469      12 -73.0142      13 -72.3846      14 -72.8748      15 -72.5031
      16 -72.2147      17 -72.2665      18 -72.5005      19 -72.2865      20 -72.9702
      21 -72.7638      22 -72.2439      23 -73.3782      24 -72.7317      25 -73.1444
      26 -72.8525      27 -73.3699      28 -73.3541      29 -72.7250      30 -73.1581
      31 -73.1540      32 -72.7500      33 -73.3615      34 -73.3896      35 -72.7436
      36 -73.1269      37 -72.7625      38 -73.4790      39 -72.3648      40 -73.0622
      41 -72.4077      42 -72.3318      43 -73.0339      44 -72.5175      45 -73.3098
      46 -72.9685      47-104.3416      48-104.3121      49-104.6396      50-104.6200
      51-104.4246      52-104.5446      53 -45.2909      54 -45.4246      55 -45.5379
      56 -45.5417      57 -45.5262      58 -45.3428

−16.13 3.393; −14.63 3.393; −13.13 3.393; −11.63 3.384; −10.13 2.309; −8.63 0.805; −7.13 −1.703; −5.63 −3.704; −4.13 −4.655; −2.63 −1.587; −1.13 −2.621; 0.37 −6.937; 1.87 −2.111; 3.37 −2.618; 4.87 −5.569; 6.37 −2.362; 7.87 −1.920; 9.37 1.442; 10.87 3.082; 12.37 3.208; 13.87 3.209; 15.37 3.209; 16.87 3.209

 average (electrostatic) potential at core
       1-156.2913       2-156.1570       3-156.1538       4-156.4878       5-156.3217
       6-156.1952       7-155.8322       8-156.3106       9 -88.3818      10 -88.4252
      11 -72.7433      12 -73.0108      13 -72.3806      14 -72.8710      15 -72.4997
      16 -72.2111      17 -72.2622      18 -72.4966      19 -72.2823      20 -72.9672
      21 -72.7611      22 -72.2397      23 -73.3753      24 -72.7286      25 -73.1423
      26 -72.8500      27 -73.3685      28 -73.3522      29 -72.7223      30 -73.1557
      31 -73.1516      32 -72.7474      33 -73.3592      34 -73.3882      35 -72.7415
      36 -73.1240      37 -72.7594      38 -73.4761      39 -72.3607      40 -73.0592
      41 -72.4020      42 -72.3268      43 -73.0285      44 -72.5126      45 -73.3050
      46 -72.9637      47-104.3373      48-104.3093      49-104.6359      50-104.6165
      51-104.4218      52-104.5390      53 -45.2859      54 -45.4198      55 -45.5342
      56 -45.5382      57 -45.5216      58 -45.3386

−16.13 3.377; −14.63 3.381; −13.13 3.387; −11.63 3.382; −10.13 2.312; −8.63 0.809; −7.13 −1.699; −5.63 −3.700; −4.13 −4.651; −2.63 −1.583; −1.13 −2.618; 0.37 −6.933; 1.87 −2.107; 3.37 −2.615; 4.87 −5.566; 6.37 −2.358; 7.87 −1.916; 9.37 1.447; 10.87 3.086; 12.37 3.210; 13.87 3.207; 15.37 3.203; 16.87 3.200
```

The vacuum level less the inner cores' mean is 3.301 − (−81.535) = 84.836 eV on the first, and 3.290 − (−81.531) = 84.821 on the second.

At each point of the relaxation the driver returned the mean vacuum level and the held cores' mean potential, in eV.

| Point | Vacuum | Cores | Difference |
| --- | --- | --- | --- |
| 1 | 3.301 | −81.535 | 84.836 |
| 2 | 3.262 | −81.487 | 84.749 |

For both energies the error in eV is 0.035 for the inner cores' scatter, 0.051 for the field inside, 0.087 for the last step of the relaxation and 0.015 for the mesh, which combine as √(0.035² + 0.051² + 0.087² + 0.015²) = 0.108. The slab's highest filled level lies 0.07 eV below the crystal's valence top. Within the atoms' spheres it is 88% Br p, 8% Te s and 2% Te p, with 10% on the 17% of the atoms that lie within 2.5 Å of the outermost. The slab's lowest empty level lies 0.00 eV below the crystal's conduction bottom. Within the atoms' spheres it is 45% Br p, 44% Te p and 3% Te s, with 9% on the 17% of the atoms that lie within 2.5 Å of the outermost.

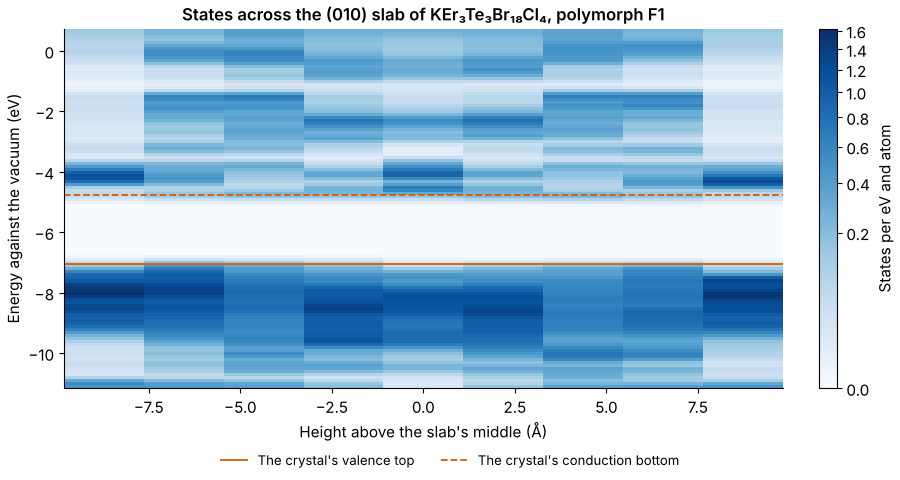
The density of states in slices across the (010) slab in r²SCAN+rVV10, counting only what lies within the atoms' spheres, with each atom shared between its two nearest slices. It comes from a 3×1×1 mesh with each level broadened by a Gaussian of 0.1 eV, so edges are blurred and a wide band can show false dips. The colour scale is stretched at its low end, so that faint states show.

These are the states per eV and atom near the edges, by slices of height in Å. Energies are in eV from the crystal's valence top.

| Energy | −9.8 to −7.6 | −7.6 to −5.5 | −5.5 to −3.3 | −3.3 to −1.1 | −1.1 to 1.1 | 1.1 to 3.3 | 3.3 to 5.5 | 5.5 to 7.6 | 7.6 to 9.8 |
| --- | --- | --- | --- | --- | --- | --- | --- | --- | --- |
| −2.47 | 0.170 | 0.476 | 0.626 | 1.084 | 0.835 | 0.817 | 0.368 | 0.381 | 0.260 |
| −2.27 | 0.432 | 0.639 | 0.556 | 1.002 | 0.851 | 0.956 | 0.538 | 0.631 | 0.617 |
| −2.07 | 0.823 | 0.780 | 0.618 | 0.989 | 0.741 | 0.999 | 0.653 | 0.756 | 0.926 |
| −1.87 | 1.002 | 0.839 | 0.626 | 0.964 | 0.772 | 1.024 | 0.662 | 0.839 | 0.971 |
| −1.67 | 1.009 | 0.977 | 0.686 | 1.073 | 0.964 | 1.219 | 0.699 | 0.879 | 1.014 |
| −1.47 | 1.327 | 1.107 | 0.855 | 1.385 | 1.132 | 1.282 | 0.653 | 0.794 | 1.222 |
| −1.27 | 1.119 | 1.015 | 0.789 | 1.184 | 1.135 | 1.120 | 0.661 | 0.703 | 1.240 |
| −1.07 | 1.448 | 1.190 | 0.830 | 1.051 | 1.189 | 1.173 | 0.666 | 0.769 | 1.516 |
| −0.87 | 1.524 | 1.380 | 0.875 | 1.041 | 0.942 | 0.958 | 0.594 | 0.735 | 1.351 |
| −0.67 | 1.364 | 1.224 | 0.763 | 0.732 | 0.523 | 0.668 | 0.589 | 0.697 | 1.186 |
| −0.47 | 0.922 | 1.008 | 0.637 | 0.554 | 0.478 | 0.472 | 0.460 | 0.674 | 0.992 |
| −0.27 | 0.581 | 0.889 | 0.460 | 0.332 | 0.281 | 0.316 | 0.376 | 0.595 | 0.213 |
| −0.07 | 0.138 | 0.454 | 0.307 | 0.187 | 0.052 | 0.114 | 0.184 | 0.256 | 0.057 |
| 0.13 | 0.009 | 0.032 | 0.023 | 0.013 | 0.002 | 0.003 | 0.004 | 0.006 | 0.002 |
| 0.33 | 0.000 | 0.000 | 0.000 | 0.000 | 0.000 | 0.000 | 0.000 | 0.000 | 0.000 |
| 0.53 | 0.000 | 0.000 | 0.000 | 0.000 | 0.000 | 0.000 | 0.000 | 0.000 | 0.000 |
| 0.73 | 0.000 | 0.000 | 0.000 | 0.000 | 0.000 | 0.000 | 0.000 | 0.000 | 0.000 |
| 0.93 | 0.000 | 0.000 | 0.000 | 0.000 | 0.000 | 0.000 | 0.000 | 0.000 | 0.000 |
| 1.13 | 0.000 | 0.000 | 0.000 | 0.000 | 0.000 | 0.000 | 0.000 | 0.000 | 0.000 |
| 1.33 | 0.000 | 0.000 | 0.000 | 0.000 | 0.000 | 0.000 | 0.000 | 0.000 | 0.000 |
| 1.53 | 0.000 | 0.000 | 0.000 | 0.000 | 0.000 | 0.000 | 0.000 | 0.000 | 0.000 |
| 1.73 | 0.000 | 0.000 | 0.000 | 0.000 | 0.000 | 0.000 | 0.000 | 0.000 | 0.000 |
| 1.93 | 0.000 | 0.000 | 0.000 | 0.000 | 0.000 | 0.001 | 0.001 | 0.001 | 0.000 |
| 2.13 | 0.014 | 0.037 | 0.053 | 0.049 | 0.045 | 0.076 | 0.093 | 0.064 | 0.024 |
| 2.33 | 0.060 | 0.153 | 0.220 | 0.234 | 0.304 | 0.240 | 0.211 | 0.149 | 0.070 |
| 2.53 | 0.116 | 0.092 | 0.075 | 0.233 | 0.690 | 0.267 | 0.079 | 0.237 | 0.487 |
| 2.73 | 0.834 | 0.409 | 0.093 | 0.101 | 0.257 | 0.100 | 0.101 | 0.443 | 1.216 |
| 2.93 | 1.166 | 0.445 | 0.148 | 0.339 | 0.914 | 0.349 | 0.176 | 0.287 | 0.748 |
| 3.13 | 0.671 | 0.315 | 0.227 | 0.190 | 0.675 | 0.221 | 0.230 | 0.231 | 0.360 |
| 3.33 | 0.241 | 0.215 | 0.248 | 0.048 | 0.332 | 0.064 | 0.171 | 0.154 | 0.159 |
| 3.53 | 0.013 | 0.028 | 0.025 | 0.007 | 0.038 | 0.017 | 0.046 | 0.059 | 0.014 |
| 3.73 | 0.034 | 0.202 | 0.157 | 0.047 | 0.006 | 0.056 | 0.193 | 0.241 | 0.041 |
| 3.93 | 0.037 | 0.233 | 0.213 | 0.096 | 0.020 | 0.044 | 0.120 | 0.140 | 0.022 |
| 4.13 | 0.012 | 0.078 | 0.287 | 0.358 | 0.213 | 0.271 | 0.181 | 0.052 | 0.005 |
| 4.33 | 0.019 | 0.161 | 0.349 | 0.268 | 0.198 | 0.332 | 0.325 | 0.140 | 0.015 |
| 4.53 | 0.013 | 0.139 | 0.311 | 0.488 | 0.364 | 0.524 | 0.339 | 0.159 | 0.014 |
| 4.73 | 0.024 | 0.260 | 0.358 | 0.723 | 0.549 | 0.799 | 0.319 | 0.236 | 0.018 |

### The alignment

| Face | Ionisation energy, r²SCAN+rVV10 (eV) | Electron affinity (eV) |
| --- | --- | --- |
| (010) | 7.04 | 4.78 |

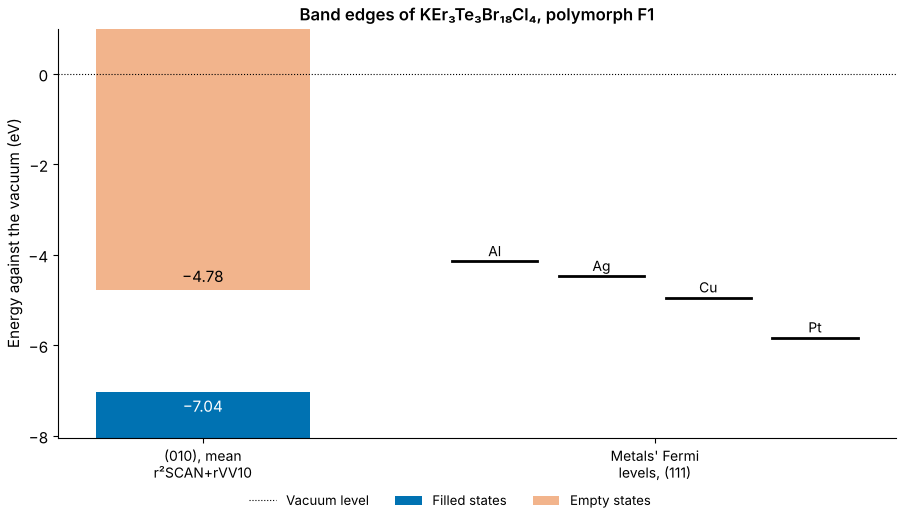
The band edges against the vacuum, face by face, beside the Fermi levels of metals as calculated in r²SCAN+rVV10. A mean is that of a slab's two unlike sides.

In r²SCAN+rVV10 the (010) slab has no state as much as 0.15 eV inside the crystal's gap, on its k-mesh.

By the Schottky–Mott rule a metal of work function Φ has a barrier of Φ less the affinity for electrons, and of the ionisation energy less Φ for holes. A negative barrier means that carriers spill in. Real interfaces have states of their own, which draw the barriers toward a common value. The metals' work functions come from (111) slabs, calculated in r²SCAN+rVV10 by the same method. For each, the Fermi level and the planar average were:

```
Al, 9 layers, 20×20×1 mesh

 E-fermi :   4.0038     XC(G=0):  -7.6679     alpha+bet : -9.9940

−14.64 8.146; −13.14 8.146; −11.64 8.032; −10.14 3.371; −8.64 −3.695; −7.14 −11.490; −5.64 3.044; −4.14 −6.661; −2.64 −9.401; −1.14 3.188; 0.36 −9.142; 1.86 −6.858; 3.36 3.047; 4.86 −11.383; 6.36 −4.547; 7.86 2.814; 9.36 −13.411; 10.86 7.278; 12.36 8.130; 13.86 8.147; 15.36 8.145
```

So Al has 8.146 − (4.004) = 4.14 eV.

```
Ag, 9 layers, 20×20×1 mesh

 E-fermi :   3.0705     XC(G=0):  -8.9833     alpha+bet : -6.3007

−15.12 7.538; −13.62 7.537; −12.12 7.489; −10.62 5.384; −9.12 −10.134; −7.62 −4.396; −6.12 2.654; −4.62 −13.264; −3.12 0.235; −1.62 −0.237; −0.12 −13.071; 1.38 2.918; 2.88 −5.026; 4.38 −9.917; 5.88 3.656; 7.38 −9.875; 8.88 −4.741; 10.38 3.585; 11.88 7.450; 13.38 7.536; 14.88 7.538
```

So Ag has 7.538 − (3.070) = 4.47 eV.

```
Cu, 10 layers, 22×22×1 mesh

 E-fermi :   1.7365     XC(G=0):  -9.4817     alpha+bet : -7.3724

−14.81 6.679; −13.31 6.674; −11.81 6.627; −10.31 4.255; −8.81 −5.879; −7.31 −8.695; −5.81 −1.137; −4.31 0.255; −2.81 −7.567; −1.31 −7.301; 0.19 0.661; 1.69 −1.623; 3.19 −9.003; 4.69 −5.147; 6.19 1.355; 7.69 −3.765; 9.19 −9.046; 10.69 5.743; 12.19 6.656; 13.69 6.675; 15.19 6.680
```

So Cu has 6.679 − (1.736) = 4.94 eV.

```
Pt, 9 layers, 20×20×1 mesh

 E-fermi :   4.3449     XC(G=0): -10.1580     alpha+bet : -9.2344

−14.69 10.172; −13.19 10.170; −11.69 10.127; −10.19 6.765; −8.69 −10.223; −7.19 −10.721; −5.69 3.965; −4.19 −12.144; −2.69 −10.215; −1.19 3.995; 0.31 −12.902; 1.81 −9.117; 3.31 3.831; 4.81 −13.684; 6.31 −8.427; 7.81 4.113; 9.31 −14.334; 10.81 9.616; 12.31 10.164; 13.81 10.171; 15.31 10.172
```

So Pt has 10.172 − (4.345) = 5.83 eV.

The barriers are those on (010), as the mean of its two sides, in r²SCAN+rVV10, whose ionisation energy is 7.04 eV and affinity 4.78 eV.

| Metal | Φ on (111) (eV) | Barrier for electrons (eV) | Barrier for holes (eV) |
| --- | --- | --- | --- |
| Al | 4.14 | −0.64 | 2.90 |
| Ag | 4.47 | −0.31 | 2.57 |
| Cu | 4.94 | 0.16 | 2.10 |
| Pt | 5.83 | 1.05 | 1.21 |

### Other orderings of this polymorph

#### F1-1

It stands for 34% of the weight at 300 K. For its crystal VASP printed:

```
 average (electrostatic) potential at core
       1-152.3862       2-152.3888       3-152.4623       4-152.6420       5-152.6423
       6-152.4622       7-152.6362       8-152.6381       9 -84.7510      10 -84.7504
      11 -69.4232      12 -69.5669      13 -69.5659      14 -69.4225      15 -68.6106
      16 -69.0325      17 -69.0353      18 -68.6069      19 -69.0891      20 -69.0849
      21 -69.6145      22 -69.6163      23 -69.4422      24 -69.4418      25 -69.2854
      26 -68.5556      27 -68.5618      28 -69.2846      29 -68.5624      30 -68.5628
      31 -69.6610      32 -69.6637      33 -69.6744      34 -69.6787      35 -68.6017
      36 -68.6030      37 -68.5291      38 -68.5215      39 -69.0150      40 -69.0176
      41 -69.6388      42 -69.6374      43 -69.3158      44 -69.3224      45 -69.1228
      46 -69.1247      47-100.9207      48-100.9203      49-100.8494      50-100.8473
      51-100.6645      52-100.6665      53 -41.8297      54 -41.8348      55 -41.5443
      56 -41.5410      57 -41.6993      58 -41.6997

 k-point    11 :       0.2500    0.5000    0.5000
  band No.  band energies     occupation 
    206      -0.3211      2.00000
    207      -0.1255      2.00000
    208      -0.1018      2.00000
    209       2.2407      0.00000
    210       2.2731      0.00000
    211       2.3880      0.00000

 k-point     6 :       0.5000    0.5000    0.0000
  band No.  band energies     occupation 
    206      -0.2985      2.00000
    207      -0.2781      2.00000
    208      -0.2632      2.00000
    209       2.1789      0.00000
    210       2.2775      0.00000
    211       2.4465      0.00000
```

With the k-points of its band structure as well, its valence top is −0.102 eV, and its gap is 2.266 eV.

##### The (010) face of F1-1

The slab has 58 atoms in 1 repeat of the crystal, and as cut is 19.8 Å thick. No thicker one was run in DFT.

This is VASP's electrostatic energy of an electron, averaged over planes, on the slab's own zero. Each pair is a height above the slab's middle in Å and the energy in eV.

```
−17.17 3.250; −16.67 3.250; −16.17 3.249; −15.67 3.249; −15.17 3.249; −14.67 3.249; −14.17 3.249; −13.67 3.249; −13.17 3.249; −12.67 3.248; −12.17 3.246; −11.67 3.236; −11.17 3.180; −10.67 2.862; −10.17 2.088; −9.67 1.787; −9.17 1.415; −8.67 0.433; −8.17 −1.570; −7.67 −1.838; −7.17 −1.053; −6.67 −2.006; −6.17 −2.256; −5.67 −4.163; −5.17 −5.171; −4.67 −5.855; −4.17 −4.269; −3.67 −3.225; −3.17 −2.276; −2.67 −1.675; −2.17 −1.856; −1.67 −2.085; −1.17 −2.583; −0.67 −4.652; −0.17 −7.233; 0.33 −6.620; 0.83 −3.486; 1.33 −2.485; 1.83 −1.944; 2.33 −1.847; 2.83 −1.762; 3.33 −2.751; 3.83 −3.333; 4.33 −4.998; 4.83 −5.631; 5.33 −5.180; 5.83 −3.296; 6.33 −2.250; 6.83 −1.603; 7.33 −1.250; 7.83 −1.888; 8.33 −0.993; 8.83 0.981; 9.33 1.539; 9.83 1.891; 10.33 2.319; 10.83 3.065; 11.33 3.220; 11.83 3.250; 12.33 3.255; 12.83 3.256; 13.33 3.257; 13.83 3.257; 14.33 3.257; 14.83 3.257; 15.33 3.257; 15.83 3.257; 16.33 3.257; 16.83 3.257; 17.33 3.257
```

The vacuum level, read 1.5 Å from the cell's edge, is 3.250 eV below the slab and 3.257 above it. It changes by 0.001 eV over the next 0.7 Å inward.

VASP printed the potential at each atom's core, and the levels at the k-points of the slab's highest filled one and its lowest empty one:

```
 average (electrostatic) potential at core
       1-156.1861       2-156.1187       3-156.2647       4-156.0978       5-156.0974
       6-156.2669       7-156.1129       8-156.1808       9 -88.4821      10 -88.4836
      11 -72.9929      12 -73.2718      13 -72.2174      14 -73.1832      15 -72.3601
      16 -72.2813      17 -72.3814      18 -73.0242      19 -72.7495      20 -72.3056
      21 -73.4851      22 -72.7076      23 -73.1081      24 -72.7385      25 -73.3524
      26 -73.3286      27 -72.6988      28 -73.1310      29 -73.1290      30 -72.7022
      31 -73.3242      32 -73.3567      33 -72.7424      34 -73.1070      35 -72.7122
      36 -73.4749      37 -72.3221      38 -72.7452      39 -73.0119      40 -72.3942
      41 -72.2692      42 -72.3556      43 -73.1919      44 -72.2101      45 -73.2620
      46 -72.9852      47-104.5524      48-104.4140      49-104.6042      50-104.6031
      51-104.4121      52-104.5536      53 -45.2116      54 -45.4283      55 -45.4991
      56 -45.5057      57 -45.4249      58 -45.1935

 k-point     1 :       0.0000    0.0000    0.0000
  band No.  band energies     occupation 
    206      -4.0128      2.00000
    207      -3.9154      2.00000
    208      -3.8933      2.00000
    209      -1.5261      0.00000
    210      -1.4698      0.00000
    211      -1.3544      0.00000
```

The potential at each atom's core, in eV, is compared with that at the same site of the crystal. The atoms marked as inner give the shift between the two zeros, and the others show how far the face's influence reaches.

| Atom | Height (Å) | In the slab | In the crystal | Shift | Inner |
| --- | --- | --- | --- | --- | --- |
| Br 11 | −9.89 | −72.993 | −69.316 | −3.677 |  |
| Br 12 | −8.77 | −73.272 | −69.566 | −3.706 |  |
| Br 13 | −8.06 | −72.217 | −68.522 | −3.696 |  |
| Br 14 | −7.75 | −73.183 | −69.615 | −3.569 |  |
| Te 47 | −7.74 | −104.552 | −100.847 | −3.705 |  |
| Cl 1 | −6.68 | −156.186 | −152.638 | −3.548 |  |
| Br 15 | −6.51 | −72.360 | −68.603 | −3.757 |  |
| Br 16 | −6.13 | −72.281 | −68.611 | −3.671 |  |
| Er 53 | −5.86 | −45.212 | −41.541 | −3.671 |  |
| Cl 2 | −5.59 | −156.119 | −152.462 | −3.656 |  |
| Br 18 | −5.11 | −73.024 | −69.285 | −3.739 |  |
| Te 48 | −5.08 | −104.414 | −100.665 | −3.749 |  |
| Br 17 | −5.01 | −72.381 | −68.563 | −3.819 |  |
| Cl 3 | −4.46 | −156.265 | −152.642 | −3.623 |  |
| K 9 | −4.41 | −88.482 | −84.750 | −3.732 |  |
| Er 54 | −4.39 | −45.428 | −41.699 | −3.729 |  |
| Br 19 | −3.99 | −72.749 | −69.089 | −3.660 | yes |
| Br 20 | −3.62 | −72.306 | −68.556 | −3.750 | yes |
| Cl 4 | −3.53 | −156.098 | −152.389 | −3.709 | yes |
| Br 21 | −2.91 | −73.485 | −69.674 | −3.811 | yes |
| Br 22 | −2.58 | −72.708 | −69.032 | −3.675 | yes |
| Br 23 | −2.35 | −73.108 | −69.423 | −3.685 | yes |
| Br 24 | −1.73 | −72.739 | −69.123 | −3.616 | yes |
| Er 55 | −1.47 | −45.499 | −41.830 | −3.669 | yes |
| Br 25 | −1.20 | −73.352 | −69.661 | −3.691 | yes |
| Br 26 | −1.08 | −73.329 | −69.639 | −3.690 | yes |
| Br 27 | −0.22 | −72.699 | −69.015 | −3.684 | yes |
| Br 28 | −0.09 | −73.131 | −69.442 | −3.689 | yes |
| Te 49 | −0.02 | −104.604 | −100.920 | −3.684 | yes |
| Te 50 | 0.01 | −104.603 | −100.921 | −3.682 | yes |
| Br 29 | 0.07 | −73.129 | −69.442 | −3.687 | yes |
| Br 30 | 0.22 | −72.702 | −69.018 | −3.685 | yes |
| Br 31 | 1.07 | −73.324 | −69.637 | −3.687 | yes |
| Br 32 | 1.22 | −73.357 | −69.664 | −3.693 | yes |
| Er 56 | 1.46 | −45.506 | −41.835 | −3.671 | yes |
| Br 33 | 1.71 | −72.742 | −69.125 | −3.618 | yes |
| Br 34 | 2.35 | −73.107 | −69.422 | −3.684 | yes |
| Br 35 | 2.57 | −72.712 | −69.035 | −3.677 | yes |
| Br 36 | 2.90 | −73.475 | −69.679 | −3.796 | yes |
| Cl 5 | 3.52 | −156.097 | −152.386 | −3.711 | yes |
| Br 37 | 3.58 | −72.322 | −68.562 | −3.760 | yes |
| Br 38 | 3.99 | −72.745 | −69.085 | −3.660 | yes |
| Er 57 | 4.38 | −45.425 | −41.700 | −3.725 |  |
| K 10 | 4.40 | −88.484 | −84.751 | −3.733 |  |
| Cl 6 | 4.46 | −156.267 | −152.642 | −3.625 |  |
| Br 40 | 4.99 | −72.394 | −68.562 | −3.832 |  |
| Te 51 | 5.07 | −104.412 | −100.666 | −3.746 |  |
| Br 39 | 5.12 | −73.012 | −69.285 | −3.727 |  |
| Cl 7 | 5.57 | −156.113 | −152.462 | −3.651 |  |
| Er 58 | 5.85 | −45.194 | −41.544 | −3.649 |  |
| Br 41 | 6.09 | −72.269 | −68.607 | −3.662 |  |
| Br 42 | 6.51 | −72.356 | −68.602 | −3.754 |  |
| Cl 8 | 6.67 | −156.181 | −152.636 | −3.545 |  |
| Te 52 | 7.71 | −104.554 | −100.849 | −3.704 |  |
| Br 43 | 7.72 | −73.192 | −69.616 | −3.576 |  |
| Br 44 | 8.06 | −72.210 | −68.529 | −3.681 |  |
| Br 45 | 8.74 | −73.262 | −69.567 | −3.695 |  |
| Br 46 | 9.87 | −72.985 | −69.322 | −3.663 |  |

The 26 inner atoms' mean shift is −3.693 eV, with a scatter of 0.043 about a slope that, if it went on, would drop 0.00 eV from the middle to a side.

So the crystal's valence top lies at −0.102 + (−3.693) = −3.795 eV on the slab's zero. The ionisation energy is 3.253 − (−3.795) = 7.048 eV, as the mean of 7.04 below and 7.05 above. The electron affinity is that less the gap, 7.048 − 2.266 = 4.782 eV.

At each point of the relaxation the driver returned the mean vacuum level and the held cores' mean potential, in eV.

| Point | Vacuum | Cores | Difference |
| --- | --- | --- | --- |
| 1 | 3.271 | −79.708 | 82.979 |
| 2 | 3.253 | −79.678 | 82.931 |

For both energies the error in eV is 0.043 for the inner cores' scatter, 0.001 for the field inside and 0.048 for the last step of the relaxation, which combine as √(0.043² + 0.001² + 0.048²) = 0.064. The slab's highest filled level lies 0.10 eV below the crystal's valence top. Within the atoms' spheres it is 88% Br p, 8% Te s and 2% Te p, with 10% on the 17% of the atoms that lie within 2.5 Å of the outermost. The slab's lowest empty level lies 0.00 eV above the crystal's conduction bottom. Within the atoms' spheres it is 46% Te p, 43% Br p and 4% Br s, with 4% on the 17% of the atoms that lie within 2.5 Å of the outermost.

These are the states per eV and atom near the edges, by slices of height in Å. Energies are in eV from the crystal's valence top.

| Energy | −9.9 to −7.7 | −7.7 to −5.5 | −5.5 to −3.3 | −3.3 to −1.1 | −1.1 to 1.1 | 1.1 to 3.3 | 3.3 to 5.5 | 5.5 to 7.7 | 7.7 to 9.9 |
| --- | --- | --- | --- | --- | --- | --- | --- | --- | --- |
| −2.50 | 0.119 | 0.306 | 0.497 | 0.985 | 0.855 | 0.985 | 0.496 | 0.305 | 0.120 |
| −2.30 | 0.441 | 0.540 | 0.518 | 0.998 | 0.828 | 0.989 | 0.514 | 0.532 | 0.435 |
| −2.10 | 0.787 | 0.744 | 0.657 | 1.068 | 0.778 | 1.065 | 0.655 | 0.744 | 0.787 |
| −1.90 | 1.060 | 0.836 | 0.699 | 1.026 | 0.754 | 1.024 | 0.698 | 0.839 | 1.048 |
| −1.70 | 0.953 | 0.833 | 0.726 | 1.055 | 0.909 | 1.050 | 0.731 | 0.840 | 0.938 |
| −1.50 | 1.244 | 0.824 | 0.829 | 1.419 | 1.131 | 1.420 | 0.826 | 0.819 | 1.237 |
| −1.30 | 1.101 | 0.784 | 0.723 | 1.258 | 1.157 | 1.263 | 0.723 | 0.782 | 1.120 |
| −1.10 | 1.320 | 0.982 | 0.743 | 1.096 | 1.139 | 1.088 | 0.742 | 0.968 | 1.325 |
| −0.90 | 1.581 | 0.932 | 0.699 | 1.051 | 1.043 | 1.058 | 0.698 | 0.927 | 1.542 |
| −0.70 | 1.517 | 0.874 | 0.631 | 0.761 | 0.575 | 0.758 | 0.640 | 0.905 | 1.588 |
| −0.50 | 1.040 | 0.930 | 0.609 | 0.532 | 0.439 | 0.540 | 0.598 | 0.904 | 1.035 |
| −0.30 | 0.446 | 0.732 | 0.427 | 0.354 | 0.333 | 0.372 | 0.445 | 0.770 | 0.467 |
| −0.10 | 0.121 | 0.402 | 0.292 | 0.197 | 0.068 | 0.186 | 0.277 | 0.397 | 0.128 |
| 0.10 | 0.007 | 0.028 | 0.021 | 0.013 | 0.003 | 0.009 | 0.015 | 0.021 | 0.006 |
| 0.30 | 0.000 | 0.000 | 0.000 | 0.000 | 0.000 | 0.000 | 0.000 | 0.000 | 0.000 |
| 0.50 | 0.000 | 0.000 | 0.000 | 0.000 | 0.000 | 0.000 | 0.000 | 0.000 | 0.000 |
| 0.70 | 0.000 | 0.000 | 0.000 | 0.000 | 0.000 | 0.000 | 0.000 | 0.000 | 0.000 |
| 0.90 | 0.000 | 0.000 | 0.000 | 0.000 | 0.000 | 0.000 | 0.000 | 0.000 | 0.000 |
| 1.10 | 0.000 | 0.000 | 0.000 | 0.000 | 0.000 | 0.000 | 0.000 | 0.000 | 0.000 |
| 1.30 | 0.000 | 0.000 | 0.000 | 0.000 | 0.000 | 0.000 | 0.000 | 0.000 | 0.000 |
| 1.50 | 0.000 | 0.000 | 0.000 | 0.000 | 0.000 | 0.000 | 0.000 | 0.000 | 0.000 |
| 1.70 | 0.000 | 0.000 | 0.000 | 0.000 | 0.000 | 0.000 | 0.000 | 0.000 | 0.000 |
| 1.90 | 0.000 | 0.000 | 0.000 | 0.000 | 0.000 | 0.000 | 0.000 | 0.000 | 0.000 |
| 2.10 | 0.012 | 0.031 | 0.045 | 0.040 | 0.032 | 0.042 | 0.047 | 0.033 | 0.015 |
| 2.30 | 0.062 | 0.154 | 0.224 | 0.230 | 0.261 | 0.230 | 0.224 | 0.157 | 0.071 |
| 2.50 | 0.142 | 0.105 | 0.080 | 0.251 | 0.710 | 0.247 | 0.078 | 0.122 | 0.175 |
| 2.70 | 0.871 | 0.414 | 0.099 | 0.096 | 0.256 | 0.097 | 0.095 | 0.405 | 0.810 |
| 2.90 | 1.130 | 0.442 | 0.182 | 0.297 | 0.863 | 0.295 | 0.182 | 0.438 | 1.095 |
| 3.10 | 0.623 | 0.301 | 0.243 | 0.246 | 0.741 | 0.243 | 0.240 | 0.307 | 0.633 |
| 3.30 | 0.294 | 0.193 | 0.197 | 0.056 | 0.375 | 0.055 | 0.204 | 0.204 | 0.327 |
| 3.50 | 0.016 | 0.034 | 0.028 | 0.011 | 0.055 | 0.009 | 0.023 | 0.028 | 0.017 |
| 3.70 | 0.041 | 0.216 | 0.170 | 0.050 | 0.006 | 0.048 | 0.158 | 0.198 | 0.034 |
| 3.90 | 0.035 | 0.197 | 0.170 | 0.063 | 0.012 | 0.072 | 0.189 | 0.217 | 0.036 |
| 4.10 | 0.007 | 0.058 | 0.239 | 0.281 | 0.194 | 0.287 | 0.239 | 0.059 | 0.007 |
| 4.30 | 0.016 | 0.144 | 0.365 | 0.261 | 0.185 | 0.265 | 0.356 | 0.137 | 0.016 |
| 4.50 | 0.012 | 0.130 | 0.333 | 0.482 | 0.359 | 0.486 | 0.336 | 0.130 | 0.012 |
| 4.70 | 0.017 | 0.214 | 0.339 | 0.784 | 0.580 | 0.775 | 0.343 | 0.211 | 0.018 |

Over the lowest such faces of the orderings F1-117 and F1-1, which stand for 94% of the weight at 300 K, the ionisation energy averages 7.04 eV with a spread of 0.00, and the affinity 4.78 eV with a spread of 0.00. The weighted means are (0.593 × 7.039 + 0.344 × 7.048)/0.937 = 7.042 and (0.593 × 4.778 + 0.344 × 4.782)/0.937 = 4.779 eV.

### Result

On (010), the lowest of the faces that give band edges in DFT, the ionisation energy is 7.04 ± 0.11 eV and the electron affinity 4.78 ± 0.11 eV in r²SCAN+rVV10, with a gap of 2.26 eV. These are the means of its two unlike sides. The error in eV is 0.035 for the inner cores' scatter, 0.051 for the field inside, 0.087 for the last step of the relaxation and 0.015 for the mesh, which combine as √(0.035² + 0.051² + 0.087² + 0.015²) = 0.108, and leaves out the functional's own.

By the Schottky–Mott rule, which ignores the interface's own states, the barrier for electrons from Al is none, and that for holes from Pt is 1.21 eV. Water's redox levels weren't simulated, so nothing is claimed about splitting it.

### Limits

The faces are clean and in vacuum. Water, adsorbates or another termination add dipoles, which would move these levels. Spin–orbit coupling is left out, and would move an edge that lies on a heavy element. The 4f shell of Er is frozen in the core, so its levels are missing, though they could lie in the gap and set an edge. (0 1 −1) gives no band edges, since its two sides differ, and its middle holds a field of about 0.06 V/Å, in a slab 16 Å thick. (011) gives no band edges, since its two sides differ, and its middle holds a field of about 0.05 V/Å, in a slab 16 Å thick. There is no hybrid correction, since its run on the slab didn't finish, so the gap is probably too narrow and the ionisation energy too small.

## Adsorption of small molecules on KEr₃Te₃Br₁₈Cl₄, polymorph F1

### Set-up

The slabs are cut from F1-117, the ordering of polymorph F1 that stands for the most weight at 300 K, 59%. Its indices are those of the surface energies.

The adsorption energy is E = E_both − E_slab − E_molecule, which is negative where the molecule binds. It bears on how the crystal takes to air, and on its use as a sensor or a catalyst.

The face is (010), on its best cut. It is the upper side of the (010) slab, whose other side differs and isn't searched. It is in a slab of 58 atoms whose surface cell is 6.85 by 17.49 Å at 101.2°, with one molecule in it. The sites are searched in PET-MAD, an open machine-learned potential trained on r²SCAN, with the D3 dispersion correction added. In each try the molecule is turned at random, lowered at a random place until it touches, and relaxed together with 9 of the slab's atoms. Those over 4 Å under the top are held. Water is also started split, as OH and H. A molecule counts as split if its own bonds have changed. After each try the molecule is taken away and the face relaxed again. If that lies over 0.05 eV under the clean face, the molecule has also set off a change of the face, and E_slab is the changed face's energy. A try doesn't count if it gains over 6 eV, if it only swaps an H with the slab, or if the molecule or a piece of it ends over 4.5 Å from the slab.

### The search

PET-MAD returned −190.4352 eV for the clean slab, and the following for the molecules alone.

| Molecule | Energy (eV) | Bonds (Å) |
| --- | --- | --- |
| H₂O | −15.3019 | O–H 0.96, O–H 0.96 |
| CO₂ | −24.7570 | C–O 1.16, C–O 1.16 |
| CO | −16.0395 | O–C 1.13 |
| NH₃ | −20.7768 | N–H 1.01, N–H 1.01, N–H 1.01 |

#### H₂O

The contacts are the shortest distance from each of the molecule's elements to the slab, and name the molecule's atom first. The height is its mean above the face's outermost atom.

| Started | Ended | Energy (eV) | E_slab (eV) | Adsorption energy (eV) | Its bonds (Å) | Closest contacts (Å) | Height (Å) | Face's largest move (Å) | Counts |
| --- | --- | --- | --- | --- | --- | --- | --- | --- | --- |
| split | whole | −206.5857 | −190.4352 | −0.848 | O–H 0.96, O–H 0.97 | O–Er 2.41, H–Cl 2.67 | −1.28 | 0.74 | yes |
| split | whole | −206.3266 | −190.4352 | −0.589 | O–H 0.97, O–H 0.97 | H–Br 2.32, O–Te 2.56 | −2.40 | 0.64 | yes |
| split | whole | −206.1628 | −190.4352 | −0.426 | O–H 0.96, O–H 0.96 | O–Te 2.80, H–Br 2.95 | −2.29 | 0.38 | yes |
| whole | whole | −206.1037 | −190.4352 | −0.367 | O–H 0.96, O–H 0.96 | H–Cl 2.47, O–Br 3.02 | −2.98 | 0.04 | yes |
| whole | whole | −206.1028 | −190.4352 | −0.366 | O–H 0.96, O–H 0.96 | H–Cl 2.55, O–Br 3.15 | −2.74 | 0.05 | yes |
| whole | whole | −206.0987 | −190.4352 | −0.362 | O–H 0.96, O–H 0.96 | H–Cl 2.54, O–Br 3.17 | −2.64 | 0.05 | yes |
| split | whole | −206.0903 | −190.4352 | −0.353 | O–H 0.96, O–H 0.96 | H–Cl 2.64, O–Br 3.05 | −3.05 | 0.06 | yes |
| whole | whole | −206.0880 | −190.4352 | −0.351 | O–H 0.96, O–H 0.96 | H–Cl 2.76, O–Br 3.29 | −3.77 | 0.05 | yes |
| split | whole | −206.0668 | −190.4352 | −0.330 | O–H 0.96, O–H 0.96 | H–Cl 2.44, O–Br 2.96 | −2.95 | 0.04 | yes |
| whole | whole | −206.0410 | −190.4352 | −0.304 | O–H 0.96, O–H 0.96 | H–Br 2.91, O–Cl 3.24 | −0.02 | 0.05 | yes |
| whole | whole | −206.0265 | −190.4352 | −0.289 | O–H 0.96, O–H 0.96 | H–Cl 2.69, O–Cl 3.64 | 0.36 | 0.14 | yes |
| split | whole | −206.0079 | −190.4352 | −0.271 | O–H 0.96, O–H 0.97 | H–Br 2.58, O–Br 2.80 | 0.74 | 0.26 | yes |
| split | whole | −206.0068 | −190.4352 | −0.270 | O–H 0.96, O–H 0.96 | H–Cl 2.88, O–Cl 3.35 | −2.66 | 0.07 | yes |
| whole | whole | −205.9926 | −190.4352 | −0.255 | O–H 0.96, O–H 0.96 | H–Cl 2.73, O–Cl 3.34 | −3.29 | 0.03 | yes |
| whole | whole | −205.9699 | −190.4352 | −0.233 | O–H 0.96, O–H 0.96 | H–Br 3.14, O–Cl 3.40 | −3.05 | 0.05 | yes |
| whole | whole | −205.9622 | −190.4352 | −0.225 | O–H 0.96, O–H 0.96 | H–Br 2.69, O–Br 3.39 | 1.99 | 0.21 | yes |
| whole | whole | −205.9493 | −190.4352 | −0.212 | O–H 0.96, O–H 0.96 | H–Br 3.30, O–Br 3.80 | 1.91 | 0.07 | yes |
| whole | whole | −205.9168 | −190.4352 | −0.180 | O–H 0.96, O–H 0.96 | H–Br 2.98, O–Br 3.86 | 0.56 | 0.08 | yes |
| whole | whole | −205.9165 | −190.4352 | −0.179 | O–H 0.96, O–H 0.96 | H–Br 3.13, O–Br 3.65 | 0.77 | 0.06 | yes |
| whole | whole | −205.8959 | −190.4352 | −0.159 | O–H 0.96, O–H 0.96 | H–Br 3.24, O–Br 3.80 | 1.84 | 0.04 | yes |
| whole | whole | −205.8952 | −190.4352 | −0.158 | O–H 0.96, O–H 0.96 | H–Br 2.90, O–Br 3.67 | 0.30 | 0.16 | yes |
| split | split | −203.7695 | −190.4352 | 1.968 | O–H 0.96 | H–Br 1.44, O–Br 1.97 | 0.73 | 1.86 | yes |
| split | split | −203.5059 | −190.4352 | 2.231 | O–H 0.97 | H–Br 1.55, O–Br 1.96 | −1.12 | 0.81 | yes |
| split | split | −202.8696 | −190.4352 | 2.868 | O–H 0.97 | H–Br 1.43, O–Br 1.89 | −1.48 | 0.79 | yes |
| split | split | −202.7086 | −190.4352 | 3.029 | O–H 0.97 | H–Cl 1.32, O–Br 2.14 | −1.69 | 0.82 | yes, though still falling |
| split | split | −199.6555 | −190.4352 | 6.082 | O–H 0.79 | H–Br 2.63, O–Br 3.15 | −3.01 | 0.39 | yes, though still falling |
| split | split | −199.6135 | −190.4352 | 6.124 | O–H 1.15 | O–Cl 1.86, H–Cl 1.97 | −3.52 | 0.40 | yes, though still falling |
| split | split | −199.2135 | −190.4352 | 6.524 | O–H 0.98 | O–Br 1.88, H–Br 2.32 | −1.07 | 0.21 | no: it left the face |

#### CO₂

| Started | Ended | Energy (eV) | E_slab (eV) | Adsorption energy (eV) | Its bonds (Å) | Closest contacts (Å) | Height (Å) | Face's largest move (Å) | Counts |
| --- | --- | --- | --- | --- | --- | --- | --- | --- | --- |
| whole | whole | −215.6260 | −190.4352 | −0.434 | C–O 1.16, C–O 1.16 | C–Cl 3.26, O–Cl 3.32 | −1.21 | 0.08 | yes |
| whole | whole | −215.5984 | −190.4352 | −0.406 | C–O 1.16, C–O 1.16 | O–Cl 3.26, C–Cl 3.60 | −2.01 | 0.09 | yes |
| whole | whole | −215.5894 | −190.4352 | −0.397 | C–O 1.16, C–O 1.16 | C–Cl 3.42, O–Br 3.45 | −2.28 | 0.06 | yes |
| whole | whole | −215.5824 | −190.4352 | −0.390 | C–O 1.16, C–O 1.16 | C–Cl 3.20, O–Cl 3.41 | 0.15 | 0.06 | yes |
| whole | whole | −215.5789 | −190.4352 | −0.387 | C–O 1.16, C–O 1.16 | O–Cl 3.17, C–Cl 3.46 | 0.43 | 0.10 | yes |
| whole | whole | −215.5760 | −190.4352 | −0.384 | C–O 1.16, C–O 1.16 | O–Cl 3.41, C–Cl 3.52 | −2.13 | 0.06 | yes |
| whole | whole | −215.5752 | −190.4352 | −0.383 | C–O 1.16, C–O 1.16 | O–Cl 3.35, C–Br 3.54 | −2.24 | 0.04 | yes |
| whole | whole | −215.5685 | −190.4352 | −0.376 | C–O 1.16, C–O 1.16 | O–Cl 3.22, C–Cl 4.06 | −2.08 | 0.05 | yes |
| whole | whole | −215.4770 | −190.4352 | −0.285 | C–O 1.16, C–O 1.16 | C–Br 3.49, O–Br 3.58 | 2.24 | 0.08 | yes |
| whole | whole | −215.4736 | −190.4352 | −0.281 | C–O 1.16, C–O 1.16 | C–Br 3.74, O–Br 3.76 | 1.22 | 0.08 | yes |
| whole | whole | −215.4672 | −190.4352 | −0.275 | C–O 1.16, C–O 1.16 | O–Br 3.59, C–Br 4.09 | 2.88 | 0.10 | yes |
| whole | whole | −215.4648 | −190.4352 | −0.273 | C–O 1.16, C–O 1.16 | O–Br 3.56, C–Br 3.82 | 1.56 | 0.08 | yes |
| whole | whole | −215.4105 | −190.4352 | −0.218 | C–O 1.16, C–O 1.16 | C–Br 3.39, O–Br 3.56 | 1.68 | 0.10 | yes |
| whole | whole | −215.4079 | −190.4352 | −0.216 | C–O 1.16, C–O 1.16 | C–Br 3.44, O–Br 3.57 | 0.67 | 0.10 | yes |

#### CO

| Started | Ended | Energy (eV) | E_slab (eV) | Adsorption energy (eV) | Its bonds (Å) | Closest contacts (Å) | Height (Å) | Face's largest move (Å) | Counts |
| --- | --- | --- | --- | --- | --- | --- | --- | --- | --- |
| whole | whole | −206.7480 | −190.4352 | −0.273 | O–C 1.13 | O–Cl 3.42, C–Cl 3.50 | −1.87 | 0.06 | yes |
| whole | whole | −206.7417 | −190.4352 | −0.267 | O–C 1.12 | O–Cl 3.29, C–Cl 3.52 | −1.39 | 0.07 | yes |
| whole | whole | −206.7270 | −190.4352 | −0.252 | O–C 1.13 | O–Cl 3.35, C–Cl 3.50 | −3.14 | 0.04 | yes |
| whole | whole | −206.7147 | −190.4352 | −0.240 | O–C 1.12 | O–Cl 3.26, C–Br 3.75 | 0.47 | 0.03 | yes |
| whole | whole | −206.7040 | −190.4352 | −0.229 | O–C 1.13 | C–Cl 3.41, O–Br 3.61 | −2.15 | 0.05 | yes |
| whole | whole | −206.7018 | −190.4352 | −0.227 | O–C 1.13 | C–Cl 3.32, O–Cl 3.41 | 0.13 | 0.06 | yes |
| whole | whole | −206.6972 | −190.4352 | −0.223 | O–C 1.12 | O–Cl 3.27, C–Cl 3.98 | −2.63 | 0.02 | yes |
| whole | whole | −206.6897 | −190.4352 | −0.215 | O–C 1.12 | O–Cl 3.31, C–Br 3.65 | −2.47 | 0.04 | yes |
| whole | whole | −206.6172 | −190.4352 | −0.142 | O–C 1.13 | O–Br 3.52, C–Br 3.54 | 2.45 | 0.06 | yes |
| whole | whole | −206.6144 | −190.4352 | −0.140 | O–C 1.13 | C–Br 3.57, O–Br 3.89 | 2.56 | 0.12 | yes |
| whole | whole | −206.6084 | −190.4352 | −0.134 | O–C 1.13 | C–Br 3.64, O–Br 3.94 | 1.38 | 0.05 | yes |
| whole | whole | −206.5808 | −190.4352 | −0.106 | O–C 1.13 | C–Br 3.72, O–Br 4.46 | 2.14 | 0.06 | yes |
| whole | whole | −206.5731 | −190.4352 | −0.098 | O–C 1.13 | C–Br 3.79, O–Br 3.83 | 0.81 | 0.06 | yes |
| whole | whole | −206.5690 | −190.4352 | −0.094 | O–C 1.13 | C–Br 3.61, O–Br 4.17 | 1.11 | 0.06 | yes |

#### NH₃

| Started | Ended | Energy (eV) | E_slab (eV) | Adsorption energy (eV) | Its bonds (Å) | Closest contacts (Å) | Height (Å) | Face's largest move (Å) | Counts |
| --- | --- | --- | --- | --- | --- | --- | --- | --- | --- |
| whole | whole | −212.2037 | −190.4352 | −0.992 | N–H 1.01, N–H 1.01, N–H 1.01 | N–Er 2.49, H–Cl 2.73 | −1.24 | 0.78 | yes |
| whole | whole | −211.7030 | −190.4352 | −0.491 | N–H 1.01, N–H 1.01, N–H 1.01 | H–Cl 2.72, N–Br 2.94 | −2.80 | 0.08 | yes |
| whole | whole | −211.7024 | −190.4352 | −0.490 | N–H 1.01, N–H 1.01, N–H 1.01 | H–Cl 2.71, N–Br 2.98 | −2.79 | 0.09 | yes |
| whole | whole | −211.7007 | −190.4352 | −0.489 | N–H 1.01, N–H 1.01, N–H 1.01 | H–Cl 2.67, N–Br 3.00 | −2.81 | 0.05 | yes |
| whole | whole | −211.6003 | −190.4352 | −0.388 | N–H 1.01, N–H 1.01, N–H 1.01 | H–Cl 2.79, N–Cl 3.29 | −2.85 | 0.05 | yes |
| whole | whole | −211.5736 | −190.4352 | −0.362 | N–H 1.01, N–H 1.01, N–H 1.01 | H–Cl 2.95, N–Cl 3.80 | −2.46 | 0.07 | yes |
| whole | whole | −211.5686 | −190.4352 | −0.357 | N–H 1.01, N–H 1.01, N–H 1.01 | H–Cl 2.89, N–Cl 3.52 | 0.45 | 0.14 | yes |
| whole | whole | −211.5515 | −190.4352 | −0.339 | N–H 1.01, N–H 1.01, N–H 1.01 | H–Cl 2.77, N–Cl 3.55 | −2.16 | 0.05 | yes |
| whole | whole | −211.5096 | −190.4352 | −0.298 | N–H 1.01, N–H 1.01, N–H 1.01 | H–Br 3.16, N–Br 4.13 | 0.22 | 0.07 | yes |
| whole | whole | −211.4733 | −190.4352 | −0.261 | N–H 1.01, N–H 1.01, N–H 1.01 | H–Br 3.30, N–Br 3.97 | 0.46 | 0.08 | yes |
| whole | whole | −211.4600 | −190.4352 | −0.248 | N–H 1.01, N–H 1.01, N–H 1.01 | H–Br 3.39, N–Br 4.07 | 2.55 | 0.10 | yes |
| whole | whole | −211.4596 | −190.4352 | −0.248 | N–H 1.01, N–H 1.01, N–H 1.01 | H–Br 3.21, N–Br 3.57 | 1.87 | 0.12 | yes |
| whole | whole | −211.4461 | −190.4352 | −0.234 | N–H 1.01, N–H 1.01, N–H 1.01 | H–Br 3.42, N–Br 3.98 | 1.20 | 0.06 | yes |
| whole | whole | −211.4349 | −190.4352 | −0.223 | N–H 1.01, N–H 1.01, N–H 1.01 | H–Br 3.29, N–Br 3.85 | 2.05 | 0.06 | yes |

For the most strongly bound try, NH₃, E = −212.2037 − (−190.4352) − (−20.7768) = −0.992 eV.

### The check in DFT

These lowest tries are run as they are in r²SCAN+rVV10, with a dipole correction, a 600 eV cutoff and a 2×1×1 mesh. Forces remain, since DFT relaxes nothing here and the held atoms never moved. For the clean slab VASP printed:

```
       N       E                     dE             d eps       ncg     rms          rms(c)
DAV:   1    -0.959240779221E+03   -0.95924E+03   -0.25367E-04  1125   0.830E-02    0.858E-02
DAV:   2    -0.959240779395E+03   -0.17314E-06   -0.31188E-05   855   0.491E-02    0.832E-02
DAV:   3    -0.959240782913E+03   -0.35182E-05   -0.20214E-05   810   0.340E-02    0.567E-02
DAV:   4    -0.959240798148E+03   -0.15235E-04   -0.21981E-05   720   0.374E-02    0.134E-02
DAV:   5    -0.959240785896E+03    0.12252E-04   -0.13302E-05   720   0.369E-02
   1 F= -.95924079E+03 E0= -.95924079E+03  d E =-.188006E-30

  FREE ENERGIE OF THE ION-ELECTRON SYSTEM (eV)
  ---------------------------------------------------
  free  energy   TOTEN  =      -959.24078590 eV

  energy  without entropy=     -959.24078590  energy(sigma->0) =     -959.24078590

 dipolmoment           0.000000      0.000000     -0.080530 electrons x Angstroem
```

With NH₃:

```
       N       E                     dE             d eps       ncg     rms          rms(c)
DAV:   1    -0.980368600401E+03   -0.98037E+03   -0.92568E+00  1650   0.105E+01    0.518E+00
DAV:   2    -0.980304547937E+03    0.64052E-01   -0.67145E-01  2010   0.333E+00    0.754E+00
DAV:   3    -0.980325424521E+03   -0.20877E-01   -0.51253E-02  2070   0.802E-01    0.898E+00
DAV:   4    -0.980300356736E+03    0.25068E-01   -0.12291E-01  1650   0.991E-01    0.182E+00
DAV:   5    -0.980307518724E+03   -0.71620E-02   -0.76077E-02  1950   0.647E-01    0.118E+00
DAV:   6    -0.980305584504E+03    0.19342E-02   -0.35618E-03  2145   0.263E-01    0.102E+00
DAV:   7    -0.980303915917E+03    0.16686E-02   -0.27345E-03  1830   0.114E-01    0.685E-01
DAV:   8    -0.980303620373E+03    0.29554E-03   -0.76854E-03  1980   0.185E-01    0.385E-01
DAV:   9    -0.980303671316E+03   -0.50942E-04   -0.20463E-03  1935   0.125E-01    0.295E-01
DAV:  10    -0.980303682642E+03   -0.11326E-04   -0.82333E-05   795   0.450E-02
   1 F= -.98030368E+03 E0= -.98030368E+03  d E =-.620036E-26

  FREE ENERGIE OF THE ION-ELECTRON SYSTEM (eV)
  ---------------------------------------------------
  free  energy   TOTEN  =      -980.30368264 eV

  energy  without entropy=     -980.30368264  energy(sigma->0) =     -980.30368264

 dipolmoment           0.000000      0.000000     -0.445666 electrons x Angstroem

 POSITION                                       TOTAL-FORCE (eV/Angst)
 -----------------------------------------------------------------------------------
      3.30984      9.41400     26.87643        -0.052390     -0.053434      0.132357
      4.60997     10.22323     26.32724         0.131038      0.032058      0.016910
      3.23879     11.03681     26.70245        -0.050083      0.126310      0.043131
      3.59677     10.18578     26.28567        -0.125673     -0.218831     -0.449952
      5.90774      2.10091     13.56424        -0.000522     -0.051271     -0.004786
      2.29347      0.92157     14.41543        -0.016460      0.029911      0.084633
      4.04678      9.35403     21.48674        -0.098266      0.153077      0.571836
      5.40033      5.98194     21.91688         0.083726     -0.044787     -0.116666
      0.79388     10.65749     22.36454         0.309014     -0.154454      0.117980
      1.57724      7.56119     23.62123         0.053884     -0.006501      0.140595
      4.31640     12.10900     23.94332        -0.304904     -0.323122     -0.074642
      4.89946      8.15237     24.57650        -0.020172      0.124223     -0.197533
      2.25708      6.17654     13.64788         0.003953      0.021549     -0.043754
     -2.91151     14.64484     22.35043        -0.004113      0.078250     -0.013890
      3.87741      4.00360      8.11942         0.044169      0.004465      0.023615
      0.28516      5.57551      9.22563        -0.080513     -0.023874     -0.015197
      6.40157      2.03460      9.92736         0.166815     -0.245302      0.078209
      3.83989      6.90781     10.30344         0.037943     -0.076999     -0.044405
     -0.09746     17.12738     11.15503         0.037693     -0.053308     -0.055749
      1.11664      8.53077     11.44840        -0.073659      0.029121      0.041866
      2.54842      3.62675     11.85327        -0.117600     -0.111649      0.046638
      3.32127     15.96302     12.38202        -0.026636     -0.018993     -0.001503
     -1.00017      5.60170     12.96460         0.007359      0.091960      0.104300
     -0.90070     11.22172     12.78911         0.009375      0.033022     -0.000003
      0.03107     14.50610     14.03635         0.032914      0.042707      0.011131
      3.54089      9.02633     14.31341        -0.112988     -0.003876      0.125275
      0.10082      8.34515     15.02039         0.049674      0.086108      0.171324
      3.26090     13.03379     15.41788         0.000940      0.012445      0.018662
      3.93312      3.96172     15.65420        -0.026677      0.011938      0.077560
      2.07268     16.82411     16.29097        -0.002851     -0.056552     -0.004390
     -0.05502     11.69028     16.77064        -0.021208     -0.007313      0.001360
      0.60269      5.28471     16.94941         0.025886     -0.006693      0.003512
     -1.13081     15.24826     17.78821        -0.012864      0.015754      0.008478
      1.88095      1.69421     17.86816        -0.018638     -0.024971      0.004775
      3.53475     10.23523     18.05730         0.006559      0.030424      0.008793
      4.04045      6.69280     18.29686        -0.016506     -0.017198     -0.009028
      2.26638     13.78522     19.06824        -0.013996     -0.023581      0.011437
      5.12986      3.13667     19.20107        -0.008301     -0.031979      0.014730
      0.42740      8.24589     19.71492        -0.068504     -0.121785      0.139709
     -1.25328     12.43016     20.31729        -0.041803      0.007715     -0.064778
      1.60896      4.43428     20.57814         0.010498     -0.004697      0.000249
      1.80833     16.89512     20.83433         0.102139      0.061829     -0.125893
      1.79170      0.31573     21.51987        -0.130462      0.000625     -0.096641
      4.13030      2.62368     23.04354         0.020698     -0.005434      0.024046
      0.67795     14.15535     22.88190        -0.042967     -0.028929      0.059260
      2.77210     17.12320     24.45083        -0.050115     -0.010278     -0.052157
     -1.22908     15.67955     25.54342         0.052002     -0.157587      0.008089
      0.56320     10.55446     25.78736         0.144270     -0.192948     -0.077368
      1.97197     13.93844     26.54762        -0.059920     -0.069504     -0.041808
     -1.40041     12.88501     27.78760         0.030138     -0.023980     -0.045362
      5.07826      4.61521     10.26946        -0.046907      0.252616     -0.164301
     -1.11604      8.71811     12.85143         0.114997     -0.097196     -0.138337
      2.85593      4.01687     17.98275        -0.008573      0.035375     -0.050332
     -2.32642     12.55227     17.99546         0.012947     -0.010603     -0.041444
      3.98076      0.11175     22.98828         0.034744      0.068484      0.104261
     -0.21546     13.24322     25.51812         0.036689      0.428021      0.144790
      1.10277      1.31091     12.10005         0.025580      0.080682     -0.051127
      1.12547     17.04461     13.66465        -0.031632      0.036935     -0.227244
      1.09082     14.27361     16.53844        -0.001214      0.001571     -0.041998
     -0.56664      5.70651     19.50664         0.011381      0.100677      0.032736
     -0.55220      8.41599     22.39407        -0.085578      0.079185     -0.267811
      2.89061      9.83945     23.92447         0.175671      0.200595      0.145854
 -----------------------------------------------------------------------------------
    total drift:                               -0.076236     -0.048782     -0.023005
```

For NH₃ alone:

```
  FREE ENERGIE OF THE ION-ELECTRON SYSTEM (eV)
  ---------------------------------------------------
  free  energy   TOTEN  =       -20.19720939 eV

  energy  without entropy=      -20.19720939  energy(sigma->0) =      -20.19720939
```

So E = −980.3037 − (−959.2408) − (−20.1972) = −0.866 eV, against PET-MAD's −0.992. The largest force on the molecule's atoms is 0.52 eV/Å.

With H₂O:

```
       N       E                     dE             d eps       ncg     rms          rms(c)
DAV:   1    -0.975055027347E+03   -0.97506E+03   -0.89985E+00  1650   0.106E+01    0.489E+00
DAV:   2    -0.974996537409E+03    0.58490E-01   -0.64216E-01  2010   0.341E+00    0.784E+00
DAV:   3    -0.975013870179E+03   -0.17333E-01   -0.51947E-02  2085   0.797E-01    0.902E+00
DAV:   4    -0.974994373684E+03    0.19496E-01   -0.88970E-02  1740   0.811E-01    0.212E+00
DAV:   5    -0.974999984087E+03   -0.56104E-02   -0.45588E-02  2010   0.524E-01    0.136E+00
DAV:   6    -0.974999232105E+03    0.75198E-03   -0.24328E-03  2100   0.219E-01    0.125E+00
DAV:   7    -0.974998784923E+03    0.44718E-03   -0.25898E-04  1335   0.641E-02    0.104E+00
DAV:   8    -0.974998413303E+03    0.37162E-03   -0.14103E-02  1665   0.260E-01    0.679E-01
DAV:   9    -0.974998080233E+03    0.33307E-03   -0.38786E-03  1980   0.195E-01    0.427E-01
DAV:  10    -0.974998096717E+03   -0.16484E-04   -0.10357E-04   750   0.553E-02
   1 F= -.97499810E+03 E0= -.97499810E+03  d E =-.611135E-13

  FREE ENERGIE OF THE ION-ELECTRON SYSTEM (eV)
  ---------------------------------------------------
  free  energy   TOTEN  =      -974.99809672 eV

  energy  without entropy=     -974.99809672  energy(sigma->0) =     -974.99809672

 dipolmoment           0.000000      0.000000     -0.328689 electrons x Angstroem

 POSITION                                       TOTAL-FORCE (eV/Angst)
 -----------------------------------------------------------------------------------
      4.49505     10.16490     26.40101         0.065808     -0.032040     -0.016526
      3.16981     10.89169     26.72368        -0.066823      0.081762      0.017958
      3.54151     10.14202     26.24326        -0.083541     -0.115991     -0.291548
      5.90774      2.10091     13.56424         0.000132     -0.050821     -0.003710
      2.29347      0.92157     14.41543        -0.016099      0.029655      0.087098
      4.04678      9.35403     21.48674        -0.149649      0.143066      0.640623
      5.40033      5.98194     21.91688         0.068770     -0.020472     -0.066572
      0.79388     10.65749     22.36454         0.344471     -0.172380      0.174482
      1.57724      7.56119     23.62123         0.102217      0.014457      0.142268
      4.29358     12.11452     23.91173        -0.308686     -0.369048     -0.033955
      4.94548      8.23812     24.60167        -0.101767      0.118443     -0.170119
      2.25708      6.17654     13.64788         0.005498      0.029581     -0.053886
     -2.91151     14.64484     22.35043        -0.010951      0.119615     -0.027073
      3.87741      4.00360      8.11942         0.047353      0.005753      0.028300
      0.28516      5.57551      9.22563        -0.085689     -0.026912     -0.011379
      6.40157      2.03460      9.92736         0.167304     -0.244406      0.080080
      3.83989      6.90781     10.30344         0.042638     -0.081871     -0.043978
     -0.09746     17.12738     11.15503         0.038174     -0.051926     -0.053572
      1.11664      8.53077     11.44840        -0.076470      0.030087      0.044297
      2.54842      3.62675     11.85327        -0.116489     -0.113522      0.046210
      3.32127     15.96302     12.38202        -0.026524     -0.017789      0.000825
     -1.00017      5.60170     12.96460         0.007207      0.092173      0.103020
     -0.90070     11.22172     12.78911         0.009544      0.026224      0.001736
      0.03107     14.50610     14.03635         0.033824      0.045112      0.013934
      3.54089      9.02633     14.31341        -0.108248     -0.002148      0.126138
      0.10082      8.34515     15.02039         0.044875      0.088763      0.168752
      3.26090     13.03379     15.41788         0.002895      0.013437      0.021457
      3.93312      3.96172     15.65420        -0.026157      0.009732      0.083350
      2.07268     16.82411     16.29097        -0.001011     -0.055133     -0.002929
     -0.05502     11.69028     16.77064        -0.024199     -0.005207      0.005006
      0.60269      5.28471     16.94941         0.027311     -0.009082      0.007669
     -1.13081     15.24826     17.78821        -0.013192      0.014666      0.007987
      1.88095      1.69421     17.86816        -0.015383     -0.018432      0.004039
      3.53475     10.23523     18.05730         0.009020      0.034954      0.011046
      4.04045      6.69280     18.29686        -0.015668     -0.018897     -0.006981
      2.26638     13.78522     19.06824        -0.011714     -0.026372      0.010351
      5.12986      3.13667     19.20107        -0.010941     -0.029531      0.012430
      0.42740      8.24589     19.71492        -0.064273     -0.120318      0.128051
     -1.25328     12.43016     20.31729        -0.040396      0.006001     -0.072823
      1.60896      4.43428     20.57814         0.010550     -0.002966     -0.001686
      1.80833     16.89512     20.83433         0.090620      0.061066     -0.117622
      1.79170      0.31573     21.51987        -0.131863      0.004087     -0.104995
      4.13030      2.62368     23.04354         0.013824     -0.018040      0.017823
      0.67795     14.15535     22.88190        -0.059337     -0.030696      0.095315
      2.76866     17.13052     24.44467        -0.063187     -0.006522     -0.040585
     -1.29101     15.66869     25.53816         0.077673     -0.197242     -0.006114
      0.59301     10.59407     25.81600         0.224069     -0.250856     -0.101691
      1.88384     13.98228     26.59959        -0.093541     -0.091861     -0.083515
     -1.52164     12.81043     27.73331         0.041508     -0.037441     -0.066218
      5.07826      4.61521     10.26946        -0.045912      0.253205     -0.162082
     -1.11604      8.71811     12.85143         0.114221     -0.097552     -0.139528
      2.85593      4.01687     17.98275        -0.008166      0.034729     -0.049577
     -2.32642     12.55227     17.99546         0.015479     -0.008216     -0.041777
      3.98076      0.11175     22.98828         0.014291      0.094754      0.105993
     -0.25989     13.24160     25.50637         0.035866      0.486789      0.141322
      1.10277      1.31091     12.10005         0.025797      0.081685     -0.051812
      1.12547     17.04461     13.66465        -0.031373      0.037906     -0.226519
      1.09082     14.27361     16.53844        -0.000832      0.001607     -0.040171
     -0.56664      5.70651     19.50664         0.017813      0.100258      0.019136
     -0.55220      8.41599     22.39407        -0.064414      0.102625     -0.338299
      2.88167      9.83585     23.94303         0.173744      0.161497      0.080547
 -----------------------------------------------------------------------------------
    total drift:                               -0.113404     -0.061145     -0.037976
```

For H₂O alone:

```
  FREE ENERGIE OF THE ION-ELECTRON SYSTEM (eV)
  ---------------------------------------------------
  free  energy   TOTEN  =       -15.06444121 eV

  energy  without entropy=      -15.06444121  energy(sigma->0) =      -15.06444121
```

So E = −974.9981 − (−959.2408) − (−15.0644) = −0.693 eV, against PET-MAD's −0.848. The largest force on the molecule's atoms is 0.32 eV/Å.

With CO₂:

```
       N       E                     dE             d eps       ncg     rms          rms(c)
DAV:   1    -0.984578096188E+03   -0.98458E+03   -0.27134E-04  1305   0.845E-02    0.718E-02
DAV:   2    -0.984578097417E+03   -0.12295E-05   -0.32950E-05   990   0.484E-02    0.767E-02
DAV:   3    -0.984578099900E+03   -0.24826E-05   -0.19705E-05   900   0.300E-02    0.940E-02
DAV:   4    -0.984578100453E+03   -0.55300E-06   -0.14809E-05   840   0.361E-02    0.634E-02
DAV:   5    -0.984578102718E+03   -0.22646E-05   -0.11840E-05   840   0.220E-02
   1 F= -.98457810E+03 E0= -.98457810E+03  d E =-.433748E-23

  FREE ENERGIE OF THE ION-ELECTRON SYSTEM (eV)
  ---------------------------------------------------
  free  energy   TOTEN  =      -984.57810272 eV

  energy  without entropy=     -984.57810272  energy(sigma->0) =     -984.57810272

 dipolmoment           0.000000      0.000000     -0.120533 electrons x Angstroem

 POSITION                                       TOTAL-FORCE (eV/Angst)
 -----------------------------------------------------------------------------------
      2.66271      6.42284     26.47235         0.022482     -0.131754     -0.011894
      2.59005      7.53660     26.78697        -0.013881      0.327692      0.107133
      2.73737      5.30869     26.16570         0.020526     -0.191444     -0.081781
      5.90774      2.10091     13.56424         0.001261     -0.047808     -0.008260
      2.29347      0.92157     14.41543        -0.018681      0.031923      0.081461
      4.04678      9.35403     21.48674        -0.065119      0.046576      0.239790
      5.40033      5.98194     21.91688         0.030962      0.083789      0.084634
      0.79388     10.65749     22.36454         0.141906     -0.120842      0.148957
      1.57724      7.56119     23.62123         0.064139     -0.017446     -0.014467
      4.24037     12.10077     24.01063        -0.260248     -0.356914     -0.090109
      5.02714      8.59082     24.70693        -0.075824      0.033864     -0.207014
      2.25708      6.17654     13.64788         0.005405      0.020744     -0.047017
     -2.91151     14.64484     22.35043         0.002608      0.016617      0.058970
      3.87741      4.00360      8.11942         0.046754      0.004796      0.026549
      0.28516      5.57551      9.22563        -0.082567     -0.025579     -0.014824
      6.40157      2.03460      9.92736         0.166697     -0.241900      0.078204
      3.83989      6.90781     10.30344         0.038256     -0.074977     -0.043988
     -0.09746     17.12738     11.15503         0.034932     -0.050579     -0.054790
      1.11664      8.53077     11.44840        -0.071560      0.029834      0.040940
      2.54842      3.62675     11.85327        -0.117630     -0.111233      0.044759
      3.32127     15.96302     12.38202        -0.026250     -0.012283     -0.004071
     -1.00017      5.60170     12.96460         0.007759      0.092976      0.103153
     -0.90070     11.22172     12.78911         0.008720      0.025775     -0.001162
      0.03107     14.50610     14.03635         0.035949      0.046235      0.005099
      3.54089      9.02633     14.31341        -0.111886     -0.004229      0.122373
      0.10082      8.34515     15.02039         0.050691      0.087072      0.167134
      3.26090     13.03379     15.41788         0.001459      0.009392      0.014427
      3.93312      3.96172     15.65420        -0.026718      0.015125      0.076466
      2.07268     16.82411     16.29097        -0.005683     -0.056987     -0.013924
     -0.05502     11.69028     16.77064        -0.015081     -0.008786     -0.005529
      0.60269      5.28471     16.94941         0.012380      0.006374      0.018245
     -1.13081     15.24826     17.78821        -0.013550      0.004981      0.006655
      1.88095      1.69421     17.86816        -0.009733     -0.005214      0.008560
      3.53475     10.23523     18.05730        -0.003139      0.008194      0.003513
      4.04045      6.69280     18.29686        -0.002044     -0.006983      0.002240
      2.26638     13.78522     19.06824        -0.003277     -0.030124     -0.001833
      5.12986      3.13667     19.20107        -0.009724     -0.009905      0.020561
      0.42740      8.24589     19.71492        -0.074916     -0.085643      0.172950
     -1.25328     12.43016     20.31729        -0.040333      0.017605     -0.059778
      1.60896      4.43428     20.57814        -0.005134      0.007063      0.000788
      1.80833     16.89512     20.83433         0.065768      0.085444     -0.100623
      1.79170      0.31573     21.51987        -0.095767      0.005260     -0.103336
      4.13030      2.62368     23.04354        -0.001068      0.021859      0.012918
      0.67795     14.15535     22.88190         0.007066      0.082169     -0.001133
      6.20588      0.00678     24.41954        -0.068183      0.002219     -0.055861
     -1.44991     15.36754     25.50975         0.046777     -0.133248      0.000819
      1.26791     10.62704     25.99328         0.301911     -0.308732     -0.187008
      1.83766     14.17376     26.62198        -0.072507     -0.080498     -0.035225
     -1.37077     12.47240     27.68308         0.017507     -0.022125      0.004206
      5.07826      4.61521     10.26946        -0.043989      0.248982     -0.170965
     -1.11604      8.71811     12.85143         0.115259     -0.089876     -0.137184
      2.85593      4.01687     17.98275        -0.007224     -0.009003     -0.047204
     -2.32642     12.55227     17.99546         0.005113      0.029775     -0.029739
      3.98076      0.11175     22.98828         0.069373     -0.040307      0.127850
     -0.14649     13.09686     25.56020         0.009742      0.427603      0.130336
      1.10277      1.31091     12.10005         0.026399      0.074766     -0.048685
      1.12547     17.04461     13.66465        -0.030176      0.028977     -0.220492
      1.09082     14.27361     16.53844         0.002343      0.000084     -0.025806
     -0.56664      5.70651     19.50664         0.035093      0.036927     -0.046620
     -0.55220      8.41599     22.39407        -0.024784      0.080945     -0.077804
      2.89324      9.87617     23.82044         0.001438      0.232785      0.038436
 -----------------------------------------------------------------------------------
    total drift:                               -0.110603     -0.030424     -0.033171
```

For CO₂ alone:

```
  FREE ENERGIE OF THE ION-ELECTRON SYSTEM (eV)
  ---------------------------------------------------
  free  energy   TOTEN  =       -25.19075556 eV

  energy  without entropy=      -25.19075556  energy(sigma->0) =      -25.19075556
```

So E = −984.5781 − (−959.2408) − (−25.1908) = −0.147 eV, against PET-MAD's −0.434. The largest force on the molecule's atoms is 0.35 eV/Å.

### Result

| Molecule | PET-MAD (eV) | DFT at that geometry, where checked (eV) | Closest contacts (Å) |
| --- | --- | --- | --- |
| NH₃ | −0.99 | −0.87 | N–Er 2.49, H–Cl 2.73 |
| H₂O | −0.85 | −0.69 | O–Er 2.41, H–Cl 2.67 |
| CO₂ | −0.43 | −0.15 | C–Cl 3.26, O–Cl 3.32 |
| CO | −0.27 |  | O–Cl 3.42, C–Cl 3.50 |
| H₂O, split | 1.97 |  | H–Br 1.44, O–Br 1.97 |

DFT differs from PET-MAD by +0.13, +0.16 and +0.29 eV. The largest in size, 0.29 eV, is taken as PET-MAD's error bar for the molecules that were checked.

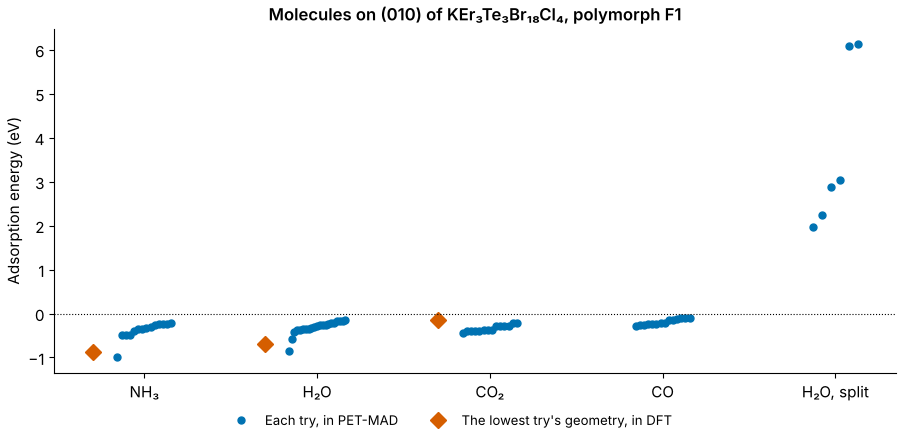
The adsorption energy at the end of each try that counts. Below zero the molecule is bound.

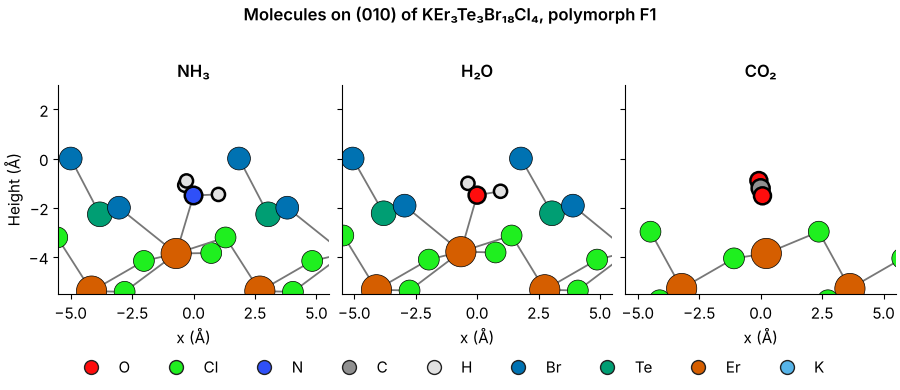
The geometries of the most strongly bound molecules in PET-MAD, seen along y, with a slice of the slab 7.2 Å deep. The molecule's atoms have heavy outlines and are drawn in front, and heights are from the face's outermost atom, which can lie outside the slice.

### Limits

These are static energies at 0 K for one molecule in each cell, with no zero-point energy or entropy. No barrier to splitting was calculated, and a search from random starts can miss the lowest site. Molecules with a spin, such as O₂, were left out, as PET-MAD has none. CO₂ was only started straight, and its lowest try stayed nearly so. Bent and bonded to the face, it might bind far more strongly. Under H₂O, split, an atom of the face moves 1.9 Å.
